# Simulated properties of MgCu2Se3O8, polymorph S4

The nominal charges in MgCu2Se3O8 are Mg +2, Cu +1, Se +4 and O -2. A structure search gave the polymorphs and their orderings their names. “The learned potential” is the interatomic potential of that search. Our DFT code, like VASP, is a plane-wave DFT code. These logs supplement a report on the compound, whose other calculations supply the inputs that aren't derived here.

S4, an ordered state, as relaxed in r²SCAN+rVV10 with no U, in fractional coordinates:
P1; a 6.795, b 9.136, c 12.104, α 88.5, β 90.0, γ 87.1
Mg 0.280 0.007 0.742
Mg 0.238 0.002 0.246
Mg 0.741 0.496 0.746
Mg 0.753 0.523 0.245
Cu 0.868 0.836 0.375
Cu 0.940 0.280 0.093
Cu 0.416 0.682 0.627
Cu 0.752 0.194 0.924
Cu 0.087 0.320 0.871
Cu 0.926 0.825 0.628
Cu 0.212 0.723 0.437
Cu 0.489 0.176 0.094
Se 0.313 0.354 0.345
Se 0.185 0.637 0.874
Se 0.821 0.153 0.626
Se 0.683 0.854 0.118
Se 0.693 0.828 0.851
Se 0.315 0.352 0.613
Se 0.197 0.654 0.138
Se 0.808 0.169 0.362
Se 0.566 0.476 0.997
Se 0.422 0.990 0.493
Se 0.124 0.008 0.987
Se 0.868 0.531 0.498
O 0.114 0.549 0.483
O 0.876 0.015 0.962
O 0.667 0.952 0.488
O 0.395 0.360 0.042
O 0.474 0.479 0.659
O 0.558 0.972 0.802
O 0.954 0.024 0.319
O 0.045 0.550 0.207
O 0.486 0.453 0.290
O 0.513 0.988 0.158
O 0.993 0.020 0.668
O 0.018 0.519 0.825
O 0.392 0.198 0.679
O 0.588 0.681 0.799
O 0.896 0.311 0.291
O 0.136 0.821 0.181
O 0.781 0.641 0.391
O 0.653 0.382 0.883
O 0.355 0.883 0.607
O 0.127 0.120 0.100
O 0.609 0.711 0.190
O 0.362 0.186 0.296
O 0.143 0.794 0.803
O 0.888 0.301 0.692
O 0.941 0.199 0.493
O 0.056 0.680 0.001
O 0.443 0.322 0.484
O 0.565 0.813 0.988
O 0.827 0.636 0.614
O 0.756 0.440 0.089
O 0.339 0.886 0.386
O 0.193 0.124 0.881
Mg has 6 O at 2.01–2.30 Å; Cu has 2 or 3 O at 1.83–2.19 Å; Se has 3 O at 1.65–1.92 Å.
By those neighbours, no two Mg share an anion; no two Cu share an anion; the Se polyhedra share corners with one another and form isolated groups. All the bonds between cations and anions together form a three-dimensional network.

A calculation below may use another cell or other axes, or relax the structure again.

## Charges and bonding of MgCu2Se3O8 in polymorph S4

It is one ordered structure, in space group P1.

Bader's analysis divides space at the surfaces across which the electron density has no gradient, so that each nucleus has a basin. The basins were found in the density of all electrons, rebuilt from the projector-augmented waves, with the weights of Yu and Trinkle in critic2. The smooth valence density was then added up in them, since a grid can't resolve the cusps at the nuclei.

The cell has 56 atoms, and these vectors in Å, which fix the axes x, y and z and all fractional coordinates: a₁ = (6.7951, -0.0088, 0.0143); a₂ = (-0.4553, 9.1246, -0.0113); a₃ = (-0.0228, -0.3133, 12.0995). The density is that of r²SCAN+rVV10 in VASP at 600 eV, on a 3×2×2 mesh of k-points, and is tabulated on a grid of 120×160×216 points.

```
       N       E                     dE             d eps       ncg     rms          rms(c)
DAV:   1    -0.515050414708E+03   -0.51505E+03   -0.76668E+00  5024   0.179E+01    0.485E+00
DAV:   2    -0.515074612075E+03   -0.24197E-01   -0.20520E+00  4592   0.135E+01    0.378E+00
DAV:   3    -0.515004178283E+03    0.70434E-01   -0.44251E-01  4520   0.679E+00    0.111E+00
DAV:   4    -0.515015833194E+03   -0.11655E-01   -0.15952E-01  6248   0.215E+00    0.950E-01
DAV:   5    -0.515017193589E+03   -0.13604E-02   -0.38168E-02  4736   0.127E+00    0.476E-01
DAV:   6    -0.515018474284E+03   -0.12807E-02   -0.18613E-02  5352   0.761E-01    0.274E-01
DAV:   7    -0.515018635309E+03   -0.16102E-03   -0.35549E-03  4488   0.446E-01    0.158E-01
DAV:   8    -0.515018769906E+03   -0.13460E-03   -0.19864E-03  5960   0.219E-01    0.588E-02
DAV:   9    -0.515018797920E+03   -0.28014E-04   -0.22068E-04  3656   0.775E-02    0.382E-02
DAV:  10    -0.515018809362E+03   -0.11442E-04   -0.55558E-05  2840   0.510E-02
   1 F= -.51501881E+03 E0= -.51501881E+03  d E =-.182322E-23
```

This is critic2's table, with the atoms in order of atomic number. Volumes are in bohr³, each of 0.14818 Å³. The last column has the valence electrons in each basin, and the columns cp, ncp and mult, which label the sites, aren't used. Nor are Pop and Lap, the sums of the whole density and its Laplacian, which the cusps spoil.

```
* Integrated atomic properties
# Integrable properties 1 to 4
# Id   cp   ncp   Name  Z   mult     Volume            Pop             Lap          electrons
  1    1    1      O    8   --   8.46941845E+01  9.11879698E+00  2.95166514E-01  7.10057858E+00
  2    2    2      O    8   --   8.29323320E+01  9.10694573E+00  6.91359709E-01  7.09481200E+00
  3    3    3      O    8   --   9.09311633E+01  9.12227327E+00  2.08001405E-01  7.11800732E+00
  4    4    4      O    8   --   9.60196424E+01  9.07979640E+00 -8.24593599E-02  7.08576148E+00
  5    5    5      O    8   --   9.49678381E+01  9.17220357E+00  2.88657699E-01  7.16463903E+00
  6    6    6      O    8   --   1.03574157E+02  9.16380949E+00 -1.38765481E-02  7.15091567E+00
  7    7    7      O    8   --   9.44389668E+01  9.16220954E+00  4.06880087E-01  7.14120453E+00
  8    8    8      O    8   --   9.88328364E+01  9.15130423E+00  9.22602565E-02  7.13926257E+00
  9    9    9      O    8   --   1.06656340E+02  9.16376580E+00  3.30252402E-02  7.16627624E+00
  10   10   10     O    8   --   9.35580113E+01  9.18476167E+00 -1.10363707E-01  7.15167394E+00
  11   11   11     O    8   --   9.37116884E+01  9.16953498E+00 -1.73240057E-01  7.13817756E+00
  12   12   12     O    8   --   9.61712647E+01  9.21967647E+00 -2.36315545E-01  7.14915192E+00
  13   13   13     O    8   --   1.02968400E+02  9.19081933E+00 -4.89675259E-02  7.15656933E+00
  14   14   14     O    8   --   8.92324688E+01  9.19043563E+00  9.59205349E-03  7.18430572E+00
  15   15   15     O    8   --   9.52637348E+01  9.15041471E+00 -3.34686808E-03  7.14514536E+00
  16   16   16     O    8   --   9.53440204E+01  9.18379616E+00 -8.28852833E-02  7.17248078E+00
  17   17   17     O    8   --   9.52531178E+01  9.13581149E+00 -3.94520803E-01  7.13726472E+00
  18   18   18     O    8   --   9.23800228E+01  9.17482334E+00 -4.59843625E-02  7.15269621E+00
  19   19   19     O    8   --   8.57021778E+01  9.18422867E+00  1.12178542E-01  7.17141952E+00
  20   20   20     O    8   --   8.53642875E+01  9.15134547E+00  1.98828055E-01  7.14571372E+00
  21   21   21     O    8   --   1.00132277E+02  9.21152898E+00 -2.38993907E-02  7.14981250E+00
  22   22   22     O    8   --   9.74244076E+01  9.20699763E+00 -3.98183670E-01  7.18517270E+00
  23   23   23     O    8   --   9.67363274E+01  9.14971514E+00  2.93781586E-02  7.13369765E+00
  24   24   24     O    8   --   9.74579276E+01  9.16663045E+00  3.83548875E-02  7.16814545E+00
  25   25   25     O    8   --   9.42641531E+01  9.02580274E+00 -1.73460077E-01  7.02149597E+00
  26   26   26     O    8   --   9.39289782E+01  9.05195275E+00 -3.95190312E-02  7.02527919E+00
  27   27   27     O    8   --   9.24846655E+01  9.02406707E+00  9.04616663E-04  7.03817143E+00
  28   28   28     O    8   --   9.24702114E+01  9.04733302E+00 -1.54262203E-01  7.03514029E+00
  29   29   29     O    8   --   8.95593894E+01  9.17533822E+00 -1.05634991E-01  7.16207431E+00
  30   30   30     O    8   --   8.74694933E+01  9.17423546E+00  2.26845829E-02  7.15751040E+00
  31   31   31     O    8   --   9.59200895E+01  9.15352216E+00 -7.61465787E-02  7.15120390E+00
  32   32   32     O    8   --   9.33784517E+01  9.18612561E+00 -1.69614836E-01  7.15465828E+00
  33   33   33     Mg   12  --   3.36992909E+01  1.01732809E+01  8.23113724E-02  2.83374308E-01
  34   34   34     Mg   12  --   3.27380376E+01  1.01270716E+01  3.37277850E-02  2.86372552E-01
  35   35   35     Mg   12  --   3.27724395E+01  1.02702330E+01  3.46207418E-02  2.88463271E-01
  36   36   36     Mg   12  --   3.24191470E+01  1.01852044E+01 -1.36241146E-01  2.86604334E-01
  37   37   37     Cu   29  --   9.45532593E+01  3.07089244E+01  2.29839611E-01  1.02923409E+01
  38   38   38     Cu   29  --   9.75228936E+01  2.94272241E+01  1.23014369E-03  1.03071563E+01
  39   39   39     Cu   29  --   1.01095384E+02  2.80455185E+01 -6.35721378E-01  1.02926734E+01
  40   40   40     Cu   29  --   9.57005137E+01  2.86487631E+01 -1.87159898E-02  1.03732711E+01
  41   41   41     Cu   29  --   1.00569201E+02  2.78666582E+01  3.98969504E-01  1.03246515E+01
  42   42   42     Cu   29  --   9.81862492E+01  2.82810279E+01  3.07603927E-01  1.02747800E+01
  43   43   43     Cu   29  --   1.04911894E+02  2.73410536E+01 -4.78651228E-03  1.03703207E+01
  44   44   44     Cu   29  --   1.00206968E+02  2.80206091E+01  3.87734093E-01  1.03172938E+01
  45   45   45     Se   34  --   9.18839326E+01  3.04832997E+01  3.04465695E-03  3.95553007E+00
  46   46   46     Se   34  --   9.59697173E+01  3.27399969E+01 -7.88394129E-02  4.04678252E+00
  47   47   47     Se   34  --   9.33693746E+01  3.05994379E+01  1.66569086E-02  3.99426921E+00
  48   48   48     Se   34  --   9.57230262E+01  3.10824071E+01  8.12453441E-02  3.98955426E+00
  49   49   49     Se   34  --   9.13757936E+01  3.08438700E+01 -5.51938998E-03  4.02550366E+00
  50   50   50     Se   34  --   9.52311358E+01  3.07424431E+01 -1.85330007E-02  3.99021234E+00
  51   51   51     Se   34  --   9.53197312E+01  3.06968445E+01 -8.02367528E-03  3.98846027E+00
  52   52   52     Se   34  --   9.45171634E+01  3.40625901E+01  8.10194555E-02  4.00862442E+00
  53   53   53     Se   34  --   9.07432100E+01  3.15430918E+01  1.52350362E-01  4.01324871E+00
  54   54   54     Se   34  --   9.54719381E+01  3.05067524E+01 -5.66127738E-02  4.02413119E+00
  55   55   55     Se   34  --   9.17261493E+01  3.34051975E+01 -7.26578447E-01  4.00255343E+00
  56   56   56     Se   34  --   9.72454302E+01  3.22285511E+01 -2.15373150E-01  4.01540913E+00
------------------------------------------------------------------------------------------------
  Sum                            5.06217491E+03  9.40780053E+02 -2.90191204E-11  3.60000000E+02
```

critic2 took 12.9 s, reading the grids included, with 16 threads (AMD EPYC).

The basins hold 360.000 of the cell's 360 valence electrons, and fill 750.14 of its 750.14 Å³. An atom's charge is the valence count that the calculation gives it, less the electrons N in its basin. Its radius is that of a sphere of the basin's volume.

| Site | Atoms | Fractional position | Valence | N | Charge (e) | Volume (Å³) | Radius (Å) |
| --- | --- | --- | --- | --- | --- | --- | --- |
| Mg1 | 1 | 0.720 0.007 0.258 | 2 | 0.283 | +1.717 | 4.99 | 1.06 |
| Mg2 | 1 | 0.762 0.002 0.754 | 2 | 0.286 | +1.714 | 4.85 | 1.05 |
| Mg3 | 1 | 0.259 0.496 0.254 | 2 | 0.288 | +1.712 | 4.86 | 1.05 |
| Mg4 | 1 | 0.247 0.523 0.755 | 2 | 0.287 | +1.713 | 4.80 | 1.05 |
| Cu1 | 1 | 0.132 0.836 0.625 | 11 | 10.292 | +0.708 | 14.01 | 1.50 |
| Cu2 | 1 | 0.060 0.280 0.907 | 11 | 10.307 | +0.693 | 14.45 | 1.51 |
| Cu3 | 1 | 0.585 0.682 0.373 | 11 | 10.293 | +0.707 | 14.98 | 1.53 |
| Cu4 | 1 | 0.248 0.194 0.076 | 11 | 10.373 | +0.627 | 14.18 | 1.50 |
| Cu5 | 1 | 0.913 0.320 0.129 | 11 | 10.325 | +0.675 | 14.90 | 1.53 |
| Cu6 | 1 | 0.074 0.825 0.372 | 11 | 10.275 | +0.725 | 14.55 | 1.51 |
| Cu7 | 1 | 0.788 0.723 0.563 | 11 | 10.370 | +0.630 | 15.55 | 1.55 |
| Cu8 | 1 | 0.511 0.176 0.906 | 11 | 10.317 | +0.683 | 14.85 | 1.52 |
| Se1 | 1 | 0.687 0.354 0.655 | 6 | 3.955 | +2.045 | 13.62 | 1.48 |
| Se2 | 1 | 0.815 0.637 0.126 | 6 | 4.047 | +1.953 | 14.22 | 1.50 |
| Se3 | 1 | 0.179 0.153 0.374 | 6 | 3.994 | +2.006 | 13.84 | 1.49 |
| Se4 | 1 | 0.317 0.854 0.882 | 6 | 3.990 | +2.010 | 14.18 | 1.50 |
| Se5 | 1 | 0.307 0.828 0.149 | 6 | 4.026 | +1.974 | 13.54 | 1.48 |
| Se6 | 1 | 0.685 0.352 0.387 | 6 | 3.990 | +2.010 | 14.11 | 1.50 |
| Se7 | 1 | 0.803 0.654 0.862 | 6 | 3.989 | +2.011 | 14.12 | 1.50 |
| Se8 | 1 | 0.192 0.169 0.638 | 6 | 4.009 | +1.991 | 14.01 | 1.50 |
| Se9 | 1 | 0.434 0.476 0.003 | 6 | 4.013 | +1.987 | 13.45 | 1.48 |
| Se10 | 1 | 0.578 0.990 0.507 | 6 | 4.024 | +1.976 | 14.15 | 1.50 |
| Se11 | 1 | 0.876 0.008 0.013 | 6 | 4.003 | +1.997 | 13.59 | 1.48 |
| Se12 | 1 | 0.132 0.531 0.502 | 6 | 4.015 | +1.985 | 14.41 | 1.51 |
| O1 | 1 | 0.886 0.549 0.517 | 6 | 7.101 | -1.101 | 12.55 | 1.44 |
| O2 | 1 | 0.124 0.015 0.038 | 6 | 7.095 | -1.095 | 12.29 | 1.43 |
| O3 | 1 | 0.333 0.952 0.512 | 6 | 7.118 | -1.118 | 13.47 | 1.48 |
| O4 | 1 | 0.605 0.360 0.958 | 6 | 7.086 | -1.086 | 14.23 | 1.50 |
| O5 | 1 | 0.526 0.479 0.341 | 6 | 7.165 | -1.165 | 14.07 | 1.50 |
| O6 | 1 | 0.442 0.972 0.198 | 6 | 7.151 | -1.151 | 15.35 | 1.54 |
| O7 | 1 | 0.046 0.024 0.681 | 6 | 7.141 | -1.141 | 13.99 | 1.49 |
| O8 | 1 | 0.955 0.550 0.793 | 6 | 7.139 | -1.139 | 14.65 | 1.52 |
| O9 | 1 | 0.514 0.453 0.710 | 6 | 7.166 | -1.166 | 15.80 | 1.56 |
| O10 | 1 | 0.487 0.988 0.842 | 6 | 7.152 | -1.152 | 13.86 | 1.49 |
| O11 | 1 | 0.007 0.020 0.332 | 6 | 7.138 | -1.138 | 13.89 | 1.49 |
| O12 | 1 | 0.982 0.519 0.175 | 6 | 7.149 | -1.149 | 14.25 | 1.50 |
| O13 | 1 | 0.608 0.198 0.321 | 6 | 7.157 | -1.157 | 15.26 | 1.54 |
| O14 | 1 | 0.412 0.681 0.201 | 6 | 7.184 | -1.184 | 13.22 | 1.47 |
| O15 | 1 | 0.104 0.311 0.709 | 6 | 7.145 | -1.145 | 14.12 | 1.50 |
| O16 | 1 | 0.864 0.821 0.819 | 6 | 7.173 | -1.173 | 14.13 | 1.50 |
| O17 | 1 | 0.219 0.641 0.609 | 6 | 7.137 | -1.137 | 14.12 | 1.50 |
| O18 | 1 | 0.347 0.382 0.117 | 6 | 7.153 | -1.153 | 13.69 | 1.48 |
| O19 | 1 | 0.645 0.883 0.393 | 6 | 7.171 | -1.171 | 12.70 | 1.45 |
| O20 | 1 | 0.873 0.120 0.900 | 6 | 7.146 | -1.146 | 12.65 | 1.45 |
| O21 | 1 | 0.391 0.711 0.810 | 6 | 7.150 | -1.150 | 14.84 | 1.52 |
| O22 | 1 | 0.638 0.186 0.704 | 6 | 7.185 | -1.185 | 14.44 | 1.51 |
| O23 | 1 | 0.857 0.794 0.197 | 6 | 7.134 | -1.134 | 14.33 | 1.51 |
| O24 | 1 | 0.112 0.301 0.308 | 6 | 7.168 | -1.168 | 14.44 | 1.51 |
| O25 | 1 | 0.059 0.199 0.507 | 6 | 7.021 | -1.021 | 13.97 | 1.49 |
| O26 | 1 | 0.944 0.680 0.999 | 6 | 7.025 | -1.025 | 13.92 | 1.49 |
| O27 | 1 | 0.557 0.322 0.516 | 6 | 7.038 | -1.038 | 13.70 | 1.48 |
| O28 | 1 | 0.435 0.813 0.012 | 6 | 7.035 | -1.035 | 13.70 | 1.48 |
| O29 | 1 | 0.173 0.636 0.386 | 6 | 7.162 | -1.162 | 13.27 | 1.47 |
| O30 | 1 | 0.244 0.440 0.911 | 6 | 7.157 | -1.157 | 12.96 | 1.46 |
| O31 | 1 | 0.661 0.886 0.614 | 6 | 7.151 | -1.151 | 14.21 | 1.50 |
| O32 | 1 | 0.807 0.124 0.119 | 6 | 7.155 | -1.155 | 13.84 | 1.49 |

For an error bar the charges were found again in r²SCAN with lighter settings: 500 eV, a 2×2×1 mesh, a grid of 96×128×180 points and no rVV10.

```
* Integrated atomic properties
# Integrable properties 1 to 4
# Id   cp   ncp   Name  Z   mult     Volume            Pop             Lap          electrons
  1    1    1      O    8   --   8.45005989E+01  9.15452001E+00  8.78807961E-03  7.09654884E+00
  2    2    2      O    8   --   8.27033775E+01  9.20528253E+00 -4.35118693E-01  7.09059894E+00
  3    3    3      O    8   --   9.06951280E+01  9.23867305E+00 -2.00307044E-01  7.11515394E+00
  4    4    4      O    8   --   9.60227967E+01  9.13605884E+00 -2.16878239E-01  7.08377249E+00
  5    5    5      O    8   --   9.47181896E+01  9.13002562E+00 -3.51606214E-01  7.16126759E+00
  6    6    6      O    8   --   1.03477102E+02  9.10800035E+00 -4.44074847E-02  7.14892074E+00
  7    7    7      O    8   --   9.43086654E+01  9.12979559E+00  1.30872543E-02  7.13903986E+00
  8    8    8      O    8   --   9.87309164E+01  9.11752597E+00 -1.60237041E-01  7.13696455E+00
  9    9    9      O    8   --   1.06533677E+02  9.21624928E+00  7.59646259E-02  7.16446595E+00
  10   10   10     O    8   --   9.34318634E+01  9.11742393E+00  1.32881129E-01  7.14877411E+00
  11   11   11     O    8   --   9.35177314E+01  9.11142155E+00  3.78676648E-02  7.13509396E+00
  12   12   12     O    8   --   9.60126523E+01  9.10991765E+00  1.47008943E-02  7.14670255E+00
  13   13   13     O    8   --   1.02955751E+02  9.12970810E+00 -3.62531950E-02  7.15543608E+00
  14   14   14     O    8   --   8.92131992E+01  9.17932084E+00 -2.18610696E-02  7.18374649E+00
  15   15   15     O    8   --   9.53177510E+01  9.16497605E+00 -4.09552977E-01  7.14422773E+00
  16   16   16     O    8   --   9.53401481E+01  9.20417803E+00 -9.76735870E-02  7.17086620E+00
  17   17   17     O    8   --   9.52051722E+01  9.18061782E+00 -9.24932967E-02  7.13620555E+00
  18   18   18     O    8   --   9.24692253E+01  9.21197861E+00 -2.58406962E-01  7.15178405E+00
  19   19   19     O    8   --   8.56242638E+01  9.33678435E+00 -3.64320962E-01  7.16942763E+00
  20   20   20     O    8   --   8.53243255E+01  9.15584589E+00  2.98441451E-01  7.14420055E+00
  21   21   21     O    8   --   1.00158188E+02  9.17763201E+00 -7.85059543E-02  7.14848900E+00
  22   22   22     O    8   --   9.74312090E+01  9.23717043E+00  1.49183672E-01  7.18390901E+00
  23   23   23     O    8   --   9.66936219E+01  9.10475910E+00 -3.36700000E-02  7.13197246E+00
  24   24   24     O    8   --   9.75864364E+01  9.14514009E+00 -4.68565794E-02  7.16752199E+00
  25   25   25     O    8   --   9.46664162E+01  8.98844085E+00 -2.51418991E-01  7.02492614E+00
  26   26   26     O    8   --   9.44399542E+01  9.04529182E+00 -3.71488998E-01  7.02937414E+00
  27   27   27     O    8   --   9.28121471E+01  9.04369838E+00  7.21699418E-02  7.04151394E+00
  28   28   28     O    8   --   9.28163214E+01  9.10705849E+00 -1.11668173E-01  7.03869657E+00
  29   29   29     O    8   --   8.96031610E+01  9.11874532E+00  1.79190268E-01  7.16132308E+00
  30   30   30     O    8   --   8.73843399E+01  9.15600924E+00  8.03569967E-02  7.15561949E+00
  31   31   31     O    8   --   9.59387237E+01  9.10465791E+00 -3.37600398E-02  7.15037259E+00
  32   32   32     O    8   --   9.34332883E+01  9.13418816E+00  1.79400544E-01  7.15383194E+00
  33   33   33     Mg   12  --   3.38532885E+01  1.02737653E+01  4.28292383E-02  2.84482290E-01
  34   34   34     Mg   12  --   3.29419987E+01  1.01452827E+01 -7.88623768E-02  2.87929563E-01
  35   35   35     Mg   12  --   3.29423643E+01  1.01178693E+01 -1.07181366E-01  2.89830919E-01
  36   36   36     Mg   12  --   3.25792709E+01  1.03488233E+01  2.84917408E-01  2.87920682E-01
  37   37   37     Cu   29  --   9.46109037E+01  2.71795176E+01  6.60072173E-03  1.02932319E+01
  38   38   38     Cu   29  --   9.76209512E+01  2.92117505E+01  5.28834348E-01  1.03092050E+01
  39   39   39     Cu   29  --   1.01260418E+02  2.90839265E+01  9.65112773E-01  1.02957341E+01
  40   40   40     Cu   29  --   9.57314982E+01  2.79130507E+01  6.07126861E-02  1.03753567E+01
  41   41   41     Cu   29  --   1.00634487E+02  2.87563418E+01 -9.62848839E-04  1.03261048E+01
  42   42   42     Cu   29  --   9.84781984E+01  2.83916476E+01 -2.28780978E-01  1.02789046E+01
  43   43   43     Cu   29  --   1.05015477E+02  2.68760886E+01 -7.05301147E-02  1.03718038E+01
  44   44   44     Cu   29  --   1.00123574E+02  2.78131021E+01 -6.70148058E-01  1.03190863E+01
  45   45   45     Se   34  --   9.17882754E+01  3.17162639E+01  3.46889205E-01  3.95755184E+00
  46   46   46     Se   34  --   9.58535602E+01  3.05215970E+01 -4.81494953E-02  4.04794092E+00
  47   47   47     Se   34  --   9.32862424E+01  3.05066663E+01 -4.33785787E-02  3.99614571E+00
  48   48   48     Se   34  --   9.56694887E+01  3.05689458E+01 -7.61632348E-02  3.99086032E+00
  49   49   49     Se   34  --   9.12354025E+01  3.11576109E+01 -1.09578533E-02  4.02629065E+00
  50   50   50     Se   34  --   9.51493726E+01  3.11466101E+01  6.49116173E-02  3.99170671E+00
  51   51   51     Se   34  --   9.51650091E+01  3.16869692E+01  2.93873005E-01  3.98985620E+00
  52   52   52     Se   34  --   9.43719246E+01  3.04468443E+01 -3.34164123E-02  4.00983567E+00
  53   53   53     Se   34  --   9.06380242E+01  3.06368231E+01  9.92018506E-02  4.01429582E+00
  54   54   54     Se   34  --   9.54646818E+01  3.05768438E+01  1.07488220E-01  4.02564395E+00
  55   55   55     Se   34  --   9.16153666E+01  3.25800366E+01  7.77332854E-01  4.00366170E+00
  56   56   56     Se   34  --   9.70787863E+01  3.14045840E+01  1.64280369E-01  4.01587465E+00
------------------------------------------------------------------------------------------------
  Sum                            5.06217491E+03  9.31762057E+02 -1.62981018E-11  3.60000003E+02
```

critic2 took 8.6 s, reading the grids included, with 16 threads (AMD EPYC).

Then they were found with those settings in the hybrid HSE06.

```
       N       E                     dE             d eps       ncg     rms          rms(c)
DAV:   1    -0.368638330969E+03   -0.36864E+03   -0.57219E+00  2636   0.144E+01    0.326E+00
DAV:   2    -0.368659286147E+03   -0.20955E-01   -0.18735E+00  2048   0.109E+01    0.369E+00
DAV:   3    -0.368662223407E+03   -0.29373E-02   -0.45922E-01  2988   0.279E+00    0.319E+00
DAV:   4    -0.368659194466E+03    0.30289E-02   -0.53222E-02  2396   0.967E-01    0.250E+00
DAV:   5    -0.368653242019E+03    0.59524E-02   -0.15256E-02  2244   0.632E-01    0.166E+00
DAV:   6    -0.368650643083E+03    0.25989E-02   -0.37502E-03  1572   0.251E-01    0.116E+00
DAV:   7    -0.368649206981E+03    0.14361E-02   -0.12839E-03  1184   0.167E-01    0.868E-01
DAV:   8    -0.368648466229E+03    0.74075E-03   -0.11681E-03  1076   0.152E-01    0.643E-01
DAV:   9    -0.368648111135E+03    0.35509E-03   -0.91029E-04   996   0.134E-01    0.475E-01
DAV:  10    -0.368647953658E+03    0.15748E-03   -0.75499E-04   972   0.116E-01    0.349E-01
DAV:  11    -0.368647894801E+03    0.58857E-04   -0.58690E-04   948   0.103E-01    0.256E-01
DAV:  12    -0.368647881304E+03    0.13497E-04   -0.44852E-04   944   0.875E-02    0.187E-01
DAV:  13    -0.368647886640E+03   -0.53361E-05   -0.33182E-04   936   0.754E-02    0.137E-01
DAV:  14    -0.368647898240E+03   -0.11600E-04   -0.24513E-04   916   0.633E-02
   1 F= -.36864790E+03 E0= -.36864790E+03  d E =-.543845E-18
```

```
* Integrated atomic properties
# Integrable properties 1 to 4
# Id   cp   ncp   Name  Z   mult     Volume            Pop             Lap          electrons
  1    1    1      O    8   --   8.53811144E+01  9.17565389E+00 -2.20396703E-02  7.11729759E+00
  2    2    2      O    8   --   8.34728290E+01  9.22665183E+00 -5.24866858E-01  7.11164419E+00
  3    3    3      O    8   --   9.15772570E+01  9.26133004E+00 -2.00844242E-01  7.13738222E+00
  4    4    4      O    8   --   9.71029241E+01  9.15297208E+00 -2.08435963E-01  7.10039583E+00
  5    5    5      O    8   --   9.53641967E+01  9.14261967E+00 -4.49442114E-01  7.17369785E+00
  6    6    6      O    8   --   1.04146795E+02  9.12174250E+00 -6.22888302E-02  7.16267297E+00
  7    7    7      O    8   --   9.49454340E+01  9.14258186E+00  1.39020713E-02  7.15165503E+00
  8    8    8      O    8   --   9.93802761E+01  9.13282400E+00 -1.52177456E-01  7.15231670E+00
  9    9    9      O    8   --   1.07190196E+02  9.23227455E+00  6.72387018E-02  7.18051185E+00
  10   10   10     O    8   --   9.41006249E+01  9.12901040E+00  1.24209724E-01  7.16025791E+00
  11   11   11     O    8   --   9.40433593E+01  9.12350334E+00  7.63356698E-02  7.14697170E+00
  12   12   12     O    8   --   9.66824002E+01  9.12244494E+00  7.39726574E-02  7.15918799E+00
  13   13   13     O    8   --   1.03611920E+02  9.14760577E+00 -4.91952078E-02  7.17318630E+00
  14   14   14     O    8   --   8.96752546E+01  9.19370936E+00 -1.48613960E-02  7.19797286E+00
  15   15   15     O    8   --   9.59298244E+01  9.18094555E+00 -3.95992992E-01  7.16002460E+00
  16   16   16     O    8   --   9.59662202E+01  9.22049582E+00 -9.35490210E-02  7.18719549E+00
  17   17   17     O    8   --   9.59807847E+01  9.19295864E+00 -6.30377561E-02  7.14822900E+00
  18   18   18     O    8   --   9.30779983E+01  9.22395681E+00 -2.01516916E-01  7.16355360E+00
  19   19   19     O    8   --   8.62722927E+01  9.34949498E+00 -3.90820955E-01  7.18174857E+00
  20   20   20     O    8   --   8.57673746E+01  9.16619655E+00  2.93089077E-01  7.15423591E+00
  21   21   21     O    8   --   1.00704124E+02  9.19379231E+00 -9.76912243E-02  7.16455371E+00
  22   22   22     O    8   --   9.79859143E+01  9.25290349E+00  1.43036441E-01  7.19957307E+00
  23   23   23     O    8   --   9.73709242E+01  9.12132644E+00 -3.91548427E-02  7.14844737E+00
  24   24   24     O    8   --   9.82379335E+01  9.16206101E+00 -2.50269458E-02  7.18423984E+00
  25   25   25     O    8   --   9.54368330E+01  9.01743374E+00 -2.51928076E-01  7.05345999E+00
  26   26   26     O    8   --   9.52761368E+01  9.07494390E+00 -3.58951096E-01  7.05873956E+00
  27   27   27     O    8   --   9.35360998E+01  9.07286932E+00  6.37048629E-02  7.07029249E+00
  28   28   28     O    8   --   9.35350183E+01  9.13480614E+00 -1.15235464E-01  7.06612358E+00
  29   29   29     O    8   --   9.02062910E+01  9.13046069E+00  1.15804341E-01  7.17263929E+00
  30   30   30     O    8   --   8.79840520E+01  9.16806128E+00  1.07231497E-01  7.16743146E+00
  31   31   31     O    8   --   9.66005262E+01  9.11702224E+00 -3.53369720E-02  7.16231433E+00
  32   32   32     O    8   --   9.40998254E+01  9.14596542E+00  2.12051219E-01  7.16535449E+00
  33   33   33     Mg   12  --   3.39677685E+01  1.02797603E+01  3.48971047E-02  2.89899469E-01
  34   34   34     Mg   12  --   3.30508866E+01  1.01512391E+01 -8.38931285E-02  2.93293306E-01
  35   35   35     Mg   12  --   3.30460835E+01  1.01240391E+01 -1.07209966E-01  2.95420194E-01
  36   36   36     Mg   12  --   3.26820019E+01  1.03550954E+01  2.78206892E-01  2.93629787E-01
  37   37   37     Cu   29  --   9.35554821E+01  2.71897443E+01  1.36269218E-02  1.03035949E+01
  38   38   38     Cu   29  --   9.66760362E+01  2.92198508E+01  4.78734950E-01  1.03174509E+01
  39   39   39     Cu   29  --   9.98897214E+01  2.90918675E+01  1.05329415E+00  1.03037001E+01
  40   40   40     Cu   29  --   9.46788652E+01  2.79110286E+01  9.17185102E-02  1.03733909E+01
  41   41   41     Cu   29  --   9.92942275E+01  2.87580282E+01 -2.20943974E-01  1.03279787E+01
  42   42   42     Cu   29  --   9.75781385E+01  2.84036439E+01 -1.64484917E-01  1.02908865E+01
  43   43   43     Cu   29  --   1.03836234E+02  2.68737330E+01 -5.94017820E-02  1.03696479E+01
  44   44   44     Cu   29  --   9.88833103E+01  2.78198265E+01 -6.54691234E-01  1.03258557E+01
  45   45   45     Se   34  --   9.06742417E+01  3.16665814E+01  3.49490882E-01  3.90854290E+00
  46   46   46     Se   34  --   9.48110286E+01  3.04716643E+01 -3.26418788E-02  3.99891401E+00
  47   47   47     Se   34  --   9.21707282E+01  3.04546422E+01 -4.25888040E-02  3.94491670E+00
  48   48   48     Se   34  --   9.46267504E+01  3.05189012E+01 -7.63958512E-02  3.94162309E+00
  49   49   49     Se   34  --   9.00808837E+01  3.11010733E+01  1.60566936E-03  3.97041331E+00
  50   50   50     Se   34  --   9.40911447E+01  3.10978634E+01  6.54920107E-02  3.94377538E+00
  51   51   51     Se   34  --   9.40593495E+01  3.16387483E+01  3.02195760E-01  3.94239282E+00
  52   52   52     Se   34  --   9.33169737E+01  3.03957551E+01 -3.96196481E-02  3.95949570E+00
  53   53   53     Se   34  --   8.96537121E+01  3.05938939E+01  1.00140078E-01  3.97204543E+00
  54   54   54     Se   34  --   9.42979752E+01  3.05261062E+01  1.11307763E-01  3.97560596E+00
  55   55   55     Se   34  --   9.06528914E+01  3.25322358E+01  8.73294925E-01  3.95659690E+00
  56   56   56     Se   34  --   9.59577175E+01  3.13555583E+01  1.89683301E-01  3.96762501E+00
------------------------------------------------------------------------------------------------
  Sum                            5.06217491E+03  9.31761499E+02 -1.94798067E-11  3.60000003E+02
```

The error bar is the root of the sum of the squares of the two changes in each element's mean. It covers the settings and the choice between these two functionals, and not the choice of how to divide space.

| Element | First run (e) | Lighter settings (e) | HSE06 (e) | ± |
| --- | --- | --- | --- | --- |
| Mg | +1.714 | +1.712 | +1.707 | 0.006 |
| Cu | +0.681 | +0.679 | +0.673 | 0.006 |
| Se | +1.995 | +1.994 | +2.043 | 0.049 |
| O | -1.133 | -1.132 | -1.148 | 0.016 |

Hirshfeld's rule divides space otherwise. It shares the density at each point among the atoms in proportion to their free, neutral densities, and usually gives smaller charges. Here it was applied to the smooth valence density of the first run.

```
* Integrated atomic properties
# Integrable properties 1 to 4
# Id   cp   ncp   Name  Z   mult     Volume            Pop             Lap          electrons
  1    1    1      O    8   --   5.79524349E+01  8.31240395E+00 -1.90972165E+00  6.27470487E+00
  2    2    2      O    8   --   5.67487503E+01  8.30103506E+00 -1.94643165E+00  6.26956297E+00
  3    3    3      O    8   --   6.08944441E+01  8.31767995E+00 -2.00409844E+00  6.29433227E+00
  4    4    4      O    8   --   6.55649575E+01  8.29148318E+00 -1.76833535E+00  6.27882912E+00
  5    5    5      O    8   --   5.97231322E+01  8.28261738E+00 -2.11449463E+00  6.25399912E+00
  6    6    6      O    8   --   6.66137327E+01  8.29870964E+00 -2.06310703E+00  6.26161534E+00
  7    7    7      O    8   --   6.00944022E+01  8.28098301E+00 -2.10113576E+00  6.23850983E+00
  8    8    8      O    8   --   6.39426566E+01  8.28310368E+00 -2.07624441E+00  6.24674181E+00
  9    9    9      O    8   --   6.75329227E+01  8.28838859E+00 -2.07538067E+00  6.26559126E+00
  10   10   10     O    8   --   5.95026166E+01  8.30342290E+00 -2.08031450E+00  6.24957292E+00
  11   11   11     O    8   --   5.98763032E+01  8.29246692E+00 -2.10333018E+00  6.24013876E+00
  12   12   12     O    8   --   6.07223477E+01  8.33803567E+00 -2.10723275E+00  6.24678505E+00
  13   13   13     O    8   --   6.59687025E+01  8.32234370E+00 -2.10334176E+00  6.26483931E+00
  14   14   14     O    8   --   5.83380635E+01  8.30034004E+00 -2.19855578E+00  6.27203122E+00
  15   15   15     O    8   --   6.16112659E+01  8.27971442E+00 -2.11872990E+00  6.25358285E+00
  16   16   16     O    8   --   6.17182025E+01  8.29813732E+00 -2.15308060E+00  6.26154761E+00
  17   17   17     O    8   --   6.15210385E+01  8.25233016E+00 -2.06128192E+00  6.23222275E+00
  18   18   18     O    8   --   5.92352425E+01  8.28648799E+00 -2.10023867E+00  6.24231036E+00
  19   19   19     O    8   --   5.57967843E+01  8.28554617E+00 -2.13401429E+00  6.25137392E+00
  20   20   20     O    8   --   5.60954969E+01  8.26356532E+00 -2.11997543E+00  6.23822962E+00
  21   21   21     O    8   --   6.52640689E+01  8.34211611E+00 -2.08534559E+00  6.25612621E+00
  22   22   22     O    8   --   6.19143012E+01  8.31836225E+00 -2.17223235E+00  6.27271462E+00
  23   23   23     O    8   --   6.28187040E+01  8.29823633E+00 -2.10130647E+00  6.26228786E+00
  24   24   24     O    8   --   6.21634728E+01  8.28296180E+00 -2.16826804E+00  6.26294509E+00
  25   25   25     O    8   --   6.52606632E+01  8.25616445E+00 -2.08331406E+00  6.23224708E+00
  26   26   26     O    8   --   6.50516492E+01  8.28382601E+00 -2.08443055E+00  6.23801994E+00
  27   27   27     O    8   --   6.39193777E+01  8.25243620E+00 -2.10178672E+00  6.24722191E+00
  28   28   28     O    8   --   6.38857609E+01  8.27251425E+00 -2.10056204E+00  6.24060267E+00
  29   29   29     O    8   --   5.76472717E+01  8.28198905E+00 -2.12599306E+00  6.24853906E+00
  30   30   30     O    8   --   5.70773719E+01  8.28382935E+00 -2.08890193E+00  6.24443139E+00
  31   31   31     O    8   --   6.10639688E+01  8.26995322E+00 -2.07774245E+00  6.24667143E+00
  32   32   32     O    8   --   5.99188938E+01  8.29386574E+00 -2.10121421E+00  6.24121841E+00
  33   33   33     Mg   12  --   1.16064107E+02  1.16137051E+01  4.28114342E+00  1.75378965E+00
  34   34   34     Mg   12  --   1.12243178E+02  1.15821773E+01  4.32066442E+00  1.77518642E+00
  35   35   35     Mg   12  --   1.11017759E+02  1.17279349E+01  4.28420670E+00  1.77812570E+00
  36   36   36     Mg   12  --   1.14433138E+02  1.16457373E+01  4.33353444E+00  1.78137806E+00
  37   37   37     Cu   29  --   1.17793531E+02  3.11993417E+01  1.17292149E+00  1.07850581E+01
  38   38   38     Cu   29  --   1.18828969E+02  2.98980890E+01  1.09870853E+00  1.07800949E+01
  39   39   39     Cu   29  --   1.21784290E+02  2.85334537E+01  1.13908843E+00  1.07819173E+01
  40   40   40     Cu   29  --   1.16242841E+02  2.90823043E+01  9.72544401E-01  1.08091486E+01
  41   41   41     Cu   29  --   1.22611819E+02  2.83251764E+01  1.07955893E+00  1.07843485E+01
  42   42   42     Cu   29  --   1.20835784E+02  2.87702143E+01  1.17343435E+00  1.07657043E+01
  43   43   43     Cu   29  --   1.24067509E+02  2.77745851E+01  9.37860985E-01  1.08065088E+01
  44   44   44     Cu   29  --   1.20515360E+02  2.84962610E+01  1.10341971E+00  1.07944458E+01
  45   45   45     Se   34  --   1.43514698E+02  3.20098844E+01  3.53246224E+00  5.52627336E+00
  46   46   46     Se   34  --   1.41030117E+02  3.41994275E+01  3.29232993E+00  5.55083791E+00
  47   47   47     Se   34  --   1.40601741E+02  3.20733288E+01  3.43964602E+00  5.51147339E+00
  48   48   48     Se   34  --   1.42901640E+02  3.25781780E+01  3.43845333E+00  5.53013881E+00
  49   49   49     Se   34  --   1.36372434E+02  3.23291569E+01  3.45387685E+00  5.55513923E+00
  50   50   50     Se   34  --   1.43882582E+02  3.22475798E+01  3.46522745E+00  5.53987834E+00
  51   51   51     Se   34  --   1.44201572E+02  3.21892866E+01  3.35695588E+00  5.52529834E+00
  52   52   52     Se   34  --   1.40812609E+02  3.55338587E+01  3.38729586E+00  5.52351018E+00
  53   53   53     Se   34  --   1.34649339E+02  3.30521460E+01  3.34397615E+00  5.56903452E+00
  54   54   54     Se   34  --   1.39308043E+02  3.19935091E+01  3.35987363E+00  5.55672500E+00
  55   55   55     Se   34  --   1.33053377E+02  3.48977706E+01  3.37639529E+00  5.54122924E+00
  56   56   56     Se   34  --   1.39969467E+02  3.37118968E+01  3.28656444E+00  5.54520842E+00
------------------------------------------------------------------------------------------------
  Sum                            5.06217491E+03  9.40780053E+02  1.58371094E-11  3.60000000E+02
```

critic2 took 21.7 s, reading the grids included, with 16 threads (AMD EPYC).

| Element | Valence | Mean N | Hirshfeld charge (e) | Bader charge (e) |
| --- | --- | --- | --- | --- |
| Mg | 2 | 1.772 | +0.228 | +1.714 |
| Cu | 11 | 10.788 | +0.212 | +0.681 |
| Se | 6 | 5.540 | +0.460 | +1.995 |
| O | 6 | 6.254 | -0.254 | -1.133 |

The nominal charges are oxidation states that were assumed with the composition, and not calculated, so they need not be this structure's. Against them the mean Bader charges are Mg +1.71 for +2 (86%), Cu +0.68 for +1 (68%), Se +2.00 for +4 (50%) and O -1.13 for -2 (57%).

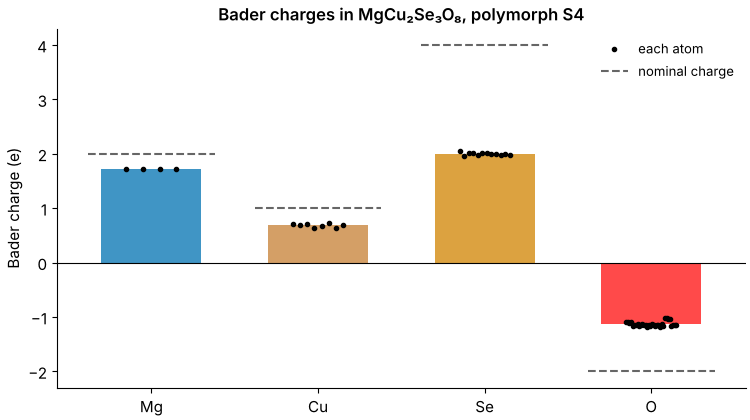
The Bader charge of each atom (dots) and each element's mean (bars), with the assumed nominal charges (dashed).

Neighbours are pairs with no third atom in the sphere that they span, and within 1.2 times either atom's nearest distance, with each distance scaled by the two covalent radii. A contact with under a fifth of the density of the densest one between the same elements is left out, as is one whose line dips twice. Along each pair's straight line the density of all electrons was interpolated, and its least value found. That lies close to the bond critical point of an unbent bond. It is low where closed shells touch, and higher where electrons are shared. Its place divides the distance into two radii.

| Pair | Distance (Å) | In the cell | Least density (e/Å³) | First radius (Å) | Second radius (Å) |
| --- | --- | --- | --- | --- | --- |
| Se7–O8 | 1.646 | 1 | 1.599 | 0.79 | 0.86 |
| Se1–O9 | 1.650 | 1 | 1.580 | 0.79 | 0.86 |
| Se4–O21 | 1.656 | 1 | 1.575 | 0.79 | 0.86 |
| Se5–O6 | 1.660 | 1 | 1.564 | 0.80 | 0.86 |
| Se6–O13 | 1.663 | 1 | 1.550 | 0.80 | 0.86 |
| Se7–O16 | 1.663 | 1 | 1.544 | 0.80 | 0.86 |
| Se2–O23 | 1.669 | 1 | 1.530 | 0.80 | 0.87 |
| Se8–O15 | 1.671 | 1 | 1.531 | 0.80 | 0.87 |
| Se1–O22 | 1.677 | 1 | 1.495 | 0.80 | 0.87 |
| Se3–O24 | 1.677 | 1 | 1.505 | 0.80 | 0.87 |
| Se10–O3 | 1.688 | 1 | 1.472 | 0.81 | 0.88 |
| Se5–O14 | 1.690 | 1 | 1.464 | 0.81 | 0.88 |
| Se9–O4 | 1.692 | 1 | 1.470 | 0.81 | 0.88 |
| Se12–O17 | 1.704 | 1 | 1.427 | 0.82 | 0.89 |
| Se12–O1 | 1.704 | 1 | 1.426 | 0.82 | 0.89 |
| Se11–O2 | 1.709 | 1 | 1.415 | 0.82 | 0.89 |
| Se8–O7 | 1.710 | 1 | 1.412 | 0.82 | 0.89 |
| Se3–O11 | 1.714 | 1 | 1.400 | 0.82 | 0.89 |
| Se9–O30 | 1.714 | 1 | 1.389 | 0.82 | 0.89 |
| Se4–O10 | 1.716 | 1 | 1.388 | 0.82 | 0.89 |
| Se11–O32 | 1.723 | 1 | 1.373 | 0.83 | 0.90 |
| Se2–O12 | 1.724 | 1 | 1.364 | 0.83 | 0.90 |
| Se6–O5 | 1.725 | 1 | 1.364 | 0.83 | 0.90 |
| Se12–O29 | 1.731 | 1 | 1.348 | 0.83 | 0.90 |
| Se9–O18 | 1.732 | 1 | 1.345 | 0.83 | 0.90 |
| Se11–O20 | 1.734 | 1 | 1.348 | 0.83 | 0.90 |
| Se10–O19 | 1.738 | 1 | 1.324 | 0.83 | 0.90 |
| Se10–O31 | 1.740 | 1 | 1.328 | 0.84 | 0.90 |
| Se2–O26 | 1.808 | 1 | 1.146 | 0.87 | 0.94 |
| Se6–O27 | 1.810 | 1 | 1.139 | 0.87 | 0.94 |
| Se4–O28 | 1.820 | 1 | 1.112 | 0.87 | 0.95 |
| Se3–O25 | 1.849 | 1 | 1.052 | 0.89 | 0.96 |
| Se8–O25 | 1.855 | 1 | 1.037 | 0.89 | 0.96 |
| Se5–O28 | 1.882 | 1 | 0.974 | 0.92 | 0.96 |
| Se1–O27 | 1.911 | 1 | 0.916 | 0.94 | 0.97 |
| Se7–O26 | 1.919 | 1 | 0.900 | 0.94 | 0.98 |
| Cu7–O1 | 1.826 | 1 | 0.819 | 0.89 | 0.93 |
| Cu7–O31 | 1.847 | 1 | 0.780 | 0.91 | 0.94 |
| Cu4–O2 | 1.851 | 1 | 0.770 | 0.91 | 0.94 |
| Cu8–O4 | 1.854 | 1 | 0.768 | 0.91 | 0.95 |
| Cu4–O18 | 1.868 | 1 | 0.740 | 0.92 | 0.95 |
| Cu8–O10 | 1.869 | 1 | 0.728 | 0.92 | 0.95 |
| Cu2–O30 | 1.870 | 1 | 0.727 | 0.92 | 0.95 |
| Cu3–O19 | 1.873 | 1 | 0.722 | 0.92 | 0.96 |
| Cu2–O20 | 1.891 | 1 | 0.702 | 0.93 | 0.96 |
| Cu5–O32 | 1.897 | 1 | 0.683 | 0.93 | 0.97 |
| Cu6–O29 | 1.900 | 1 | 0.679 | 0.93 | 0.97 |
| Cu3–O5 | 1.908 | 1 | 0.666 | 0.93 | 0.97 |
| Cu1–O17 | 1.909 | 1 | 0.666 | 0.94 | 0.97 |
| Cu5–O12 | 1.924 | 1 | 0.646 | 0.94 | 0.98 |
| Cu6–O11 | 1.933 | 1 | 0.625 | 0.95 | 0.99 |
| Cu1–O7 | 1.948 | 1 | 0.604 | 0.95 | 0.99 |
| Cu1–O3 | 2.186 | 1 | 0.345 | 1.09 | 1.09 |
| Mg2–O16 | 2.006 | 1 | 0.294 | 0.88 | 1.12 |
| Mg4–O9 | 2.023 | 1 | 0.274 | 0.89 | 1.13 |
| Mg2–O22 | 2.026 | 1 | 0.283 | 0.89 | 1.13 |
| Mg1–O6 | 2.030 | 1 | 0.287 | 0.89 | 1.14 |
| Mg4–O21 | 2.032 | 1 | 0.282 | 0.89 | 1.14 |
| Mg3–O18 | 2.041 | 1 | 0.287 | 0.88 | 1.16 |
| Mg3–O14 | 2.054 | 1 | 0.276 | 0.88 | 1.17 |
| Mg4–O8 | 2.063 | 1 | 0.254 | 0.91 | 1.16 |
| Mg4–O30 | 2.064 | 1 | 0.266 | 0.89 | 1.18 |
| Mg1–O19 | 2.067 | 1 | 0.272 | 0.89 | 1.18 |
| Mg1–O13 | 2.068 | 1 | 0.252 | 0.91 | 1.16 |
| Mg2–O31 | 2.073 | 1 | 0.265 | 0.89 | 1.18 |
| Mg1–O32 | 2.082 | 1 | 0.261 | 0.90 | 1.19 |
| Mg4–O17 | 2.110 | 1 | 0.240 | 0.91 | 1.20 |
| Mg3–O24 | 2.111 | 1 | 0.228 | 0.91 | 1.20 |
| Mg3–O5 | 2.111 | 1 | 0.227 | 0.91 | 1.20 |
| Mg2–O7 | 2.119 | 1 | 0.223 | 0.91 | 1.21 |
| Mg3–O29 | 2.121 | 1 | 0.237 | 0.91 | 1.21 |
| Mg3–O12 | 2.133 | 1 | 0.210 | 0.92 | 1.22 |
| Mg1–O11 | 2.143 | 1 | 0.209 | 0.92 | 1.22 |
| Mg2–O10 | 2.159 | 1 | 0.200 | 0.93 | 1.23 |
| Mg2–O20 | 2.161 | 1 | 0.210 | 0.93 | 1.23 |
| Mg4–O15 | 2.182 | 1 | 0.190 | 0.94 | 1.24 |
| Mg1–O23 | 2.299 | 1 | 0.133 | 0.99 | 1.31 |
| Cu2–Cu4 | 2.572 | 1 | 0.251 | 1.29 | 1.29 |
| Cu1–Cu7 | 2.606 | 1 | 0.233 | 1.30 | 1.30 |
| Cu4–Cu5 | 2.671 | 1 | 0.202 | 1.34 | 1.34 |
| Cu3–Cu7 | 2.695 | 1 | 0.193 | 1.35 | 1.35 |
| Cu4–Cu8 | 2.722 | 1 | 0.192 | 1.36 | 1.36 |
| Cu2–Cu5 | 2.885 | 1 | 0.149 | 1.44 | 1.44 |

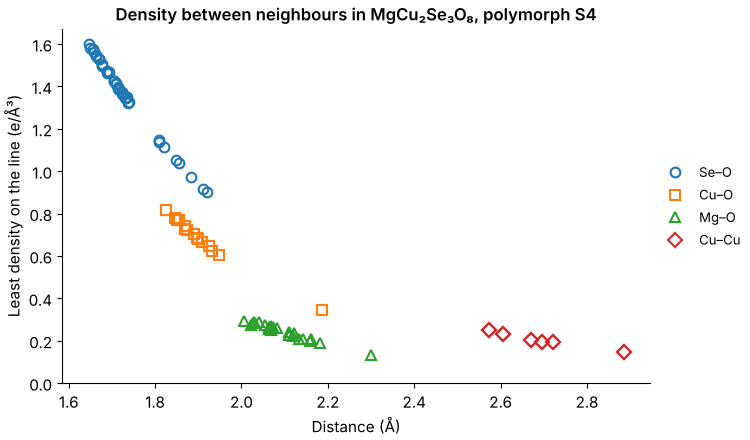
The least electron density on the straight line between each pair of neighbours, against their distance.

This is the density in e/Å³ along the densest contact of each pair of elements, against the share of the way from the first atom to the second.

| Share | Se–O, 1.65 Å | Cu–O, 1.83 Å | Mg–O, 2.01 Å | Cu–Cu, 2.57 Å |
| --- | --- | --- | --- | --- |
| 0.15 | 81.8 | 42 | 17.9 | 20.4 |
| 0.20 | 37.1 | 23.4 | 7.47 | 7.13 |
| 0.25 | 14.6 | 11 | 2.99 | 2.6 |
| 0.30 | 5.94 | 4.95 | 1.22 | 1.11 |
| 0.35 | 2.92 | 2.35 | 0.555 | 0.576 |
| 0.40 | 1.92 | 1.28 | 0.331 | 0.358 |
| 0.45 | 1.63 | 0.896 | 0.297 | 0.273 |
| 0.50 | 1.62 | 0.822 | 0.365 | 0.251 |
| 0.55 | 1.78 | 0.944 | 0.517 | 0.273 |
| 0.60 | 2.08 | 1.24 | 0.781 | 0.359 |
| 0.65 | 2.56 | 1.75 | 1.22 | 0.577 |
| 0.70 | 3.25 | 2.54 | 1.92 | 1.11 |
| 0.75 | 4.18 | 3.67 | 3 | 2.59 |
| 0.80 | 5.3 | 5.16 | 4.54 | 7.13 |
| 0.85 | 7.26 | 7.07 | 6.45 | 20.4 |

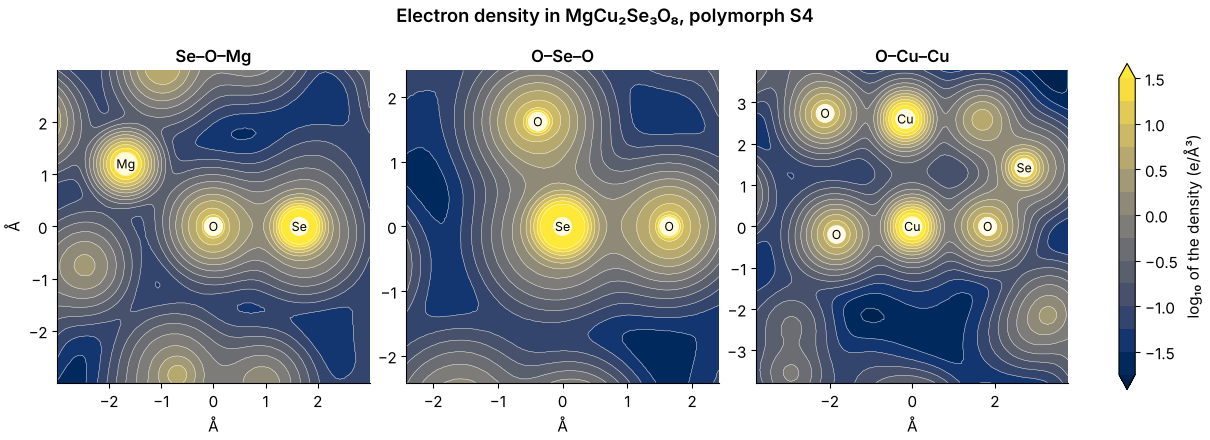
The density of all electrons in planes through Se–O–Mg, O–Se–O and O–Cu–Cu, with contours a quarter of a decade apart. Atoms within 0.35 Å of a plane are labelled.

The electron localisation function, ELF, is near 1 where electrons pair, 0.5 in a uniform gas, and near 0 between closed shells. It was found from the smooth valence orbitals on a grid of 42×56×80 points, so it is only qualitative near a nucleus, and means nothing inside the cores. These are its values along the same lines.

| Share | Se–O | Cu–O | Mg–O | Cu–Cu |
| --- | --- | --- | --- | --- |
| 0.25 | 0.60 | 0.02 | 0.04 | 0.21 |
| 0.30 | 0.65 | 0.06 | 0.13 | 0.25 |
| 0.35 | 0.69 | 0.09 | 0.28 | 0.23 |
| 0.40 | 0.73 | 0.12 | 0.45 | 0.21 |
| 0.45 | 0.75 | 0.14 | 0.60 | 0.21 |
| 0.50 | 0.76 | 0.26 | 0.71 | 0.21 |
| 0.55 | 0.78 | 0.50 | 0.78 | 0.21 |
| 0.60 | 0.78 | 0.72 | 0.83 | 0.21 |
| 0.65 | 0.78 | 0.83 | 0.85 | 0.23 |
| 0.70 | 0.73 | 0.84 | 0.86 | 0.26 |
| 0.75 | 0.66 | 0.81 | 0.84 | 0.22 |

| Pair | Mean ELF where the density is least |
| --- | --- |
| Se–O | 0.74 |
| Cu–O | 0.19 |
| Mg–O | 0.56 |
| Cu–Cu | 0.19 |

Only the outer shell of Mg counts in this ELF, which raises it beside that element even where a bond is ionic. A high value there doesn't show covalent bonding.

Its maxima above 0.6 that lie over 0.45 Å from every nucleus mark bonding pairs, lone pairs, or the closed outer shell of an anion or a cation. One this close to a heavy atom can lie inside its core. In a void with almost no density the function is unreliable. Those over 0.5 Å beyond the nearest atom's covalent radius aren't listed. This is the highest beside each site.

| Nearest site | ELF | Fractional position | Distance (Å) | Next nearest | Its distance (Å) |
| --- | --- | --- | --- | --- | --- |
| Se11 | 0.98 | 0.810 0.929 0.012 | 0.83 | O32 | 2.17 |
| Se12 | 0.98 | 0.167 0.446 0.500 | 0.82 | O1 | 2.18 |
| Se7 | 0.98 | 0.690 0.625 0.875 | 0.81 | O8 | 2.18 |
| Se8 | 0.98 | 0.310 0.161 0.638 | 0.80 | O15 | 2.17 |
| Se6 | 0.98 | 0.810 0.375 0.388 | 0.86 | O13 | 2.20 |
| Se1 | 0.98 | 0.786 0.393 0.650 | 0.75 | O9 | 2.08 |
| Se4 | 0.98 | 0.214 0.875 0.888 | 0.73 | O10 | 2.15 |
| Se3 | 0.98 | 0.286 0.125 0.375 | 0.78 | O11 | 2.14 |
| Se10 | 0.98 | 0.619 0.071 0.500 | 0.78 | O19 | 2.14 |
| Se9 | 0.98 | 0.476 0.554 0.012 | 0.75 | O4 | 2.10 |
| Se2 | 0.98 | 0.714 0.589 0.112 | 0.80 | O12 | 2.11 |
| Se5 | 0.98 | 0.190 0.821 0.150 | 0.79 | O14 | 2.13 |
| O28 | 0.90 | 0.452 0.750 0.012 | 0.59 | Se5 | 2.06 |
| O25 | 0.89 | 0.048 0.268 0.512 | 0.64 | Se8 | 2.06 |
| O26 | 0.89 | 0.952 0.750 0.000 | 0.64 | Se2 | 2.06 |
| O27 | 0.89 | 0.500 0.268 0.512 | 0.61 | Se6 | 2.11 |
| O17 | 0.89 | 0.310 0.643 0.600 | 0.62 | Se12 | 1.93 |
| O18 | 0.89 | 0.310 0.429 0.150 | 0.64 | Mg3 | 1.44 |
| O31 | 0.89 | 0.690 0.929 0.650 | 0.60 | Mg2 | 1.48 |
| O30 | 0.89 | 0.262 0.464 0.862 | 0.65 | Mg4 | 1.43 |
| O32 | 0.89 | 0.714 0.125 0.112 | 0.63 | Se11 | 1.96 |
| O7 | 0.89 | 0.976 0.036 0.712 | 0.62 | Mg2 | 1.55 |
| O4 | 0.89 | 0.667 0.393 0.925 | 0.65 | Se9 | 2.01 |
| O29 | 0.89 | 0.190 0.589 0.350 | 0.62 | Mg3 | 1.51 |
| O19 | 0.89 | 0.667 0.929 0.350 | 0.69 | Mg1 | 1.38 |
| O20 | 0.89 | 0.833 0.089 0.862 | 0.58 | Mg2 | 1.58 |
| O2 | 0.88 | 0.167 0.982 0.000 | 0.62 | Se11 | 2.01 |
| O15 | 0.88 | 0.024 0.304 0.712 | 0.55 | Se8 | 1.93 |
| O11 | 0.88 | 0.929 0.036 0.312 | 0.61 | Mg1 | 1.57 |
| O1 | 0.88 | 0.833 0.500 0.500 | 0.59 | Se12 | 2.04 |
| O13 | 0.88 | 0.524 0.196 0.312 | 0.58 | Se6 | 1.95 |
| O21 | 0.88 | 0.476 0.714 0.800 | 0.59 | Se4 | 1.97 |
| O10 | 0.88 | 0.571 0.964 0.825 | 0.66 | Mg2 | 1.59 |
| O24 | 0.88 | 0.024 0.304 0.312 | 0.60 | Se3 | 1.94 |
| O8 | 0.88 | 0.929 0.482 0.800 | 0.65 | Se7 | 1.96 |
| O12 | 0.88 | 0.071 0.536 0.188 | 0.63 | Mg3 | 1.57 |
| O22 | 0.88 | 0.548 0.179 0.712 | 0.62 | Se1 | 1.97 |
| O5 | 0.88 | 0.452 0.464 0.312 | 0.61 | Mg3 | 1.54 |
| O16 | 0.88 | 0.952 0.821 0.812 | 0.61 | Se7 | 1.91 |
| O6 | 0.88 | 0.405 0.018 0.175 | 0.58 | Se5 | 1.84 |
| O14 | 0.88 | 0.357 0.625 0.200 | 0.62 | Mg3 | 1.49 |
| O23 | 0.88 | 0.929 0.821 0.188 | 0.55 | Se2 | 1.95 |
| O9 | 0.88 | 0.548 0.518 0.712 | 0.62 | Se1 | 1.92 |
| O3 | 0.88 | 0.286 0.000 0.500 | 0.58 | Se10 | 2.00 |

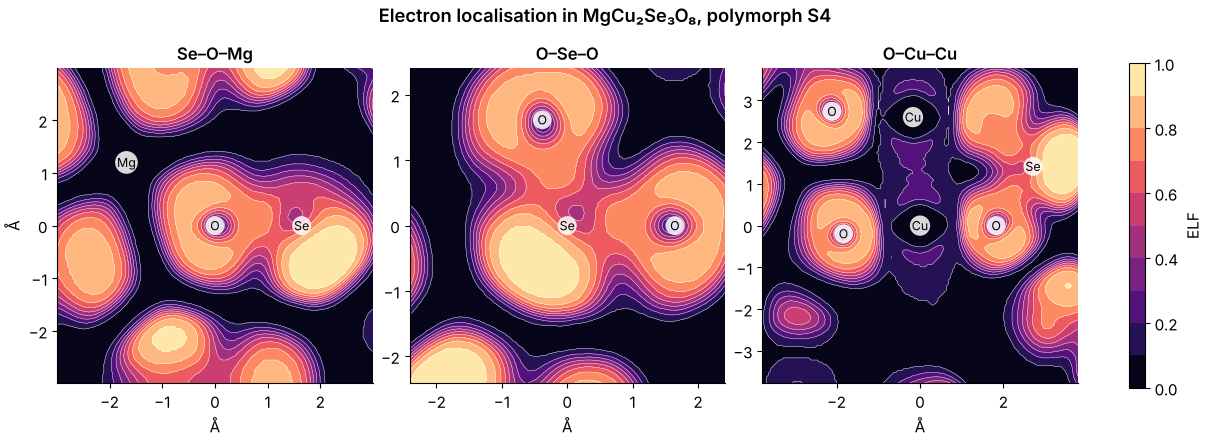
The electron localisation function of the valence electrons in planes through Se–O–Mg, O–Se–O and O–Cu–Cu. Atoms within 0.35 Å of a plane are labelled, and values inside their cores mean nothing. Any specks or ragged edges where the density is low are numerical noise.

VASP averages an electron's electrostatic energy in the smooth density over a small sphere round each nucleus. Between atoms of one element, a lower energy tends to bind the core electrons more tightly. It isn't a core level, which also feels exchange and correlation, and the true shape of the atom's own shells inside its sphere. So calculated core levels can split by more or less. These are VASP's values in eV, with the atoms in order of atomic number.

```
 average (electrostatic) potential at core
       1-121.2968       2-121.2853       3-120.7764       4-121.0499       5-121.4665
       6-120.8179       7-121.5290       8-120.9597       9-120.7622      10-121.4010
      11-121.6343      12-121.6593      13-120.9218      14-120.8894      15-121.1650
      16-120.9649      17-121.3515      18-121.3956      19-121.2406      20-121.4454
      21-120.8120      22-120.8446      23-121.2054      24-121.2600      25-122.0022
      26-121.8422      27-121.6668      28-121.6631      29-121.4408      30-121.2580
      31-121.2330      32-121.3843      33 -40.0511      34 -39.8790      35 -40.0581
      36 -39.7039      37 -59.5819      38 -59.8408      39 -59.6138      40 -60.0627
      41 -59.8205      42 -59.7938      43 -60.0525      44 -59.7115      45 -61.9370
      46 -62.4135      47 -62.3994      48 -62.0928      49 -61.9428      50 -62.1667
      51 -62.1433      52 -62.3163      53 -61.9661      54 -61.8135      55 -62.1067
      56 -62.0869
```

| Site | Energy at the core (eV) | Below the element's mean (eV) | Madelung potential of the Bader charges (V) | Of the nominal charges (V) |
| --- | --- | --- | --- | --- |
| Mg1 | -40.051 | +0.13 | -20.11 | -28.85 |
| Mg2 | -39.879 | -0.04 | -20.74 | -30.20 |
| Mg3 | -40.058 | +0.14 | -19.40 | -27.32 |
| Mg4 | -39.704 | -0.22 | -20.62 | -29.82 |
| Cu1 | -59.582 | -0.23 | -10.48 | -17.68 |
| Cu2 | -59.841 | +0.03 | -10.17 | -17.45 |
| Cu3 | -59.614 | -0.20 | -10.33 | -16.97 |
| Cu4 | -60.063 | +0.25 | -8.68 | -15.27 |
| Cu5 | -59.821 | +0.01 | -9.07 | -15.25 |
| Cu6 | -59.794 | -0.02 | -9.96 | -16.21 |
| Cu7 | -60.053 | +0.24 | -9.22 | -16.40 |
| Cu8 | -59.712 | -0.10 | -10.18 | -17.28 |
| Se1 | -61.937 | -0.18 | -22.25 | -41.12 |
| Se2 | -62.413 | +0.30 | -19.39 | -37.09 |
| Se3 | -62.399 | +0.28 | -21.04 | -39.88 |
| Se4 | -62.093 | -0.02 | -21.69 | -41.13 |
| Se5 | -61.943 | -0.17 | -21.39 | -40.68 |
| Se6 | -62.167 | +0.05 | -20.98 | -39.46 |
| Se7 | -62.143 | +0.03 | -21.03 | -39.43 |
| Se8 | -62.316 | +0.20 | -21.03 | -40.25 |
| Se9 | -61.966 | -0.15 | -20.49 | -39.31 |
| Se10 | -61.813 | -0.30 | -21.67 | -41.74 |
| Se11 | -62.107 | -0.01 | -21.64 | -41.85 |
| Se12 | -62.087 | -0.03 | -21.24 | -41.43 |
| O1 | -121.297 | +0.03 | +14.26 | +27.04 |
| O2 | -121.285 | +0.02 | +13.96 | +26.91 |
| O3 | -120.776 | -0.49 | +13.10 | +24.94 |
| O4 | -121.050 | -0.22 | +12.62 | +23.89 |
| O5 | -121.466 | +0.20 | +14.37 | +24.41 |
| O6 | -120.818 | -0.45 | +13.10 | +22.74 |
| O7 | -121.529 | +0.26 | +13.36 | +22.34 |
| O8 | -120.960 | -0.31 | +13.32 | +23.07 |
| O9 | -120.762 | -0.51 | +13.85 | +23.74 |
| O10 | -121.401 | +0.13 | +13.38 | +22.62 |
| O11 | -121.634 | +0.36 | +13.64 | +23.04 |
| O12 | -121.659 | +0.39 | +14.49 | +25.16 |
| O13 | -120.922 | -0.35 | +14.37 | +25.16 |
| O14 | -120.889 | -0.38 | +14.94 | +25.77 |
| O15 | -121.165 | -0.10 | +13.53 | +23.45 |
| O16 | -120.965 | -0.30 | +14.61 | +24.83 |
| O17 | -121.352 | +0.08 | +12.88 | +21.24 |
| O18 | -121.396 | +0.13 | +14.10 | +23.62 |
| O19 | -121.241 | -0.03 | +13.52 | +21.84 |
| O20 | -121.445 | +0.18 | +12.86 | +20.99 |
| O21 | -120.812 | -0.46 | +13.72 | +23.68 |
| O22 | -120.845 | -0.42 | +14.33 | +24.19 |
| O23 | -121.205 | -0.06 | +13.96 | +25.26 |
| O24 | -121.260 | -0.01 | +14.69 | +25.25 |
| O25 | -122.002 | +0.73 | +14.57 | +30.37 |
| O26 | -121.842 | +0.57 | +14.86 | +31.42 |
| O27 | -121.667 | +0.40 | +14.95 | +31.08 |
| O28 | -121.663 | +0.39 | +14.48 | +30.46 |
| O29 | -121.441 | +0.17 | +13.85 | +22.72 |
| O30 | -121.258 | -0.01 | +13.91 | +22.98 |
| O31 | -121.233 | -0.04 | +12.76 | +21.05 |
| O32 | -121.384 | +0.11 | +13.36 | +21.86 |

The Madelung potentials are Ewald sums over point charges at the other nuclei. A higher one binds electrons more tightly, but it leaves out the atom's own charge and the shapes of its neighbours, so it need not follow small shifts. Their energy, E = ½ Σ qV, is -10.72 eV per atom with the Bader charges and -34.58 with the nominal ones.

## Thermal expansion and heat capacity of polymorph S4

The phonons here are calculated in the learned interatomic potential that was used for the structure search.

A harmonic crystal doesn't expand. A real one does because its frequencies change with strain, so that straining it can lower the phonons' free energy at the cost of some elastic energy. Two routes are taken. The first expands to first order about the static structure, which gives every direction. The second finds the least of the free energy over several volumes, which also gives the bulk modulus against temperature, but it keeps the static shape of the cell at each volume. Neither includes the change of frequency that the phonons' own amplitudes bring.

### Polymorph S4

The structure (P1, 56 atoms) was taken from DFT and relaxed again in the learned potential, since phonons need a structure at rest in the forces that are used. Its volume went from 13.395 to 13.561 Å³ per atom, a change of 1.2%, and the furthest that an atom moved within the cell was 0.146 Å. The conventional cell is then a = 6.854, b = 9.133 and c = 12.150 Å, with α = 88.6°, β = 90.2° and γ = 87.2°.

The force constants come from moving each of the 56 atoms of the primitive cell by ±0.02 Å along three axes, in a supercell of 3192 atoms whose shortest repeat is 36.5 Å. On a mesh of 8×6×6 wave vectors, which avoids Γ, the frequencies reach 28.72 THz and average 10.54 THz. As interpolated, the lowest is imaginary, at 0.09i THz, and the 0.01% of the modes that are imaginary or under 0.1 THz are left out of every sum.

The softest interpolated modes were calculated again in supercells that hold their wave vectors, which are given in the conventional cell's reciprocal axes.

| q | Atoms in the supercell | Lowest mode as interpolated (THz) | Calculated directly (THz) |
| --- | --- | --- | --- |
| (0, −1/8, −1/8) | 448 | 0.23i | 0.35 |

The mesh's modes are spread as follows, per atom of the crystal. Each mode is divided among the elements by their shares of its kinetic energy.

| Frequency (THz) | All | O | Mg | Cu | Se |
| --- | --- | --- | --- | --- | --- |
| 0.00 to 0.96 | 0.0091 | 0.0022 | 0.0004 | 0.0025 | 0.0040 |
| 0.96 to 1.91 | 0.1479 | 0.0320 | 0.0043 | 0.0675 | 0.0441 |
| 1.91 to 2.87 | 0.2984 | 0.0625 | 0.0048 | 0.1385 | 0.0926 |
| 2.87 to 3.83 | 0.2701 | 0.0789 | 0.0059 | 0.0860 | 0.0994 |
| 3.83 to 4.79 | 0.2168 | 0.0989 | 0.0062 | 0.0328 | 0.0788 |
| 4.79 to 5.74 | 0.1891 | 0.0925 | 0.0063 | 0.0238 | 0.0665 |
| 5.74 to 6.70 | 0.1100 | 0.0623 | 0.0130 | 0.0104 | 0.0243 |
| 6.70 to 7.66 | 0.1399 | 0.0934 | 0.0214 | 0.0051 | 0.0200 |
| 7.66 to 8.62 | 0.1443 | 0.0832 | 0.0270 | 0.0075 | 0.0266 |
| 8.62 to 9.57 | 0.1586 | 0.0854 | 0.0342 | 0.0101 | 0.0289 |
| 9.57 to 10.53 | 0.1822 | 0.1076 | 0.0408 | 0.0107 | 0.0231 |
| 10.53 to 11.49 | 0.1303 | 0.0742 | 0.0321 | 0.0082 | 0.0158 |
| 11.49 to 12.45 | 0.0389 | 0.0277 | 0.0035 | 0.0010 | 0.0067 |
| 12.45 to 13.40 | 0.0455 | 0.0332 | 0.0061 | 0.0009 | 0.0053 |
| 13.40 to 14.36 | 0.0616 | 0.0548 | 0.0020 | 0.0020 | 0.0029 |
| 14.36 to 15.32 | 0.0893 | 0.0764 | 0.0015 | 0.0061 | 0.0053 |
| 15.32 to 16.28 | 0.0718 | 0.0570 | 0.0009 | 0.0079 | 0.0060 |
| 16.28 to 17.23 | 0.0626 | 0.0517 | 0.0008 | 0.0015 | 0.0085 |
| 17.23 to 18.19 | 0.0909 | 0.0768 | 0.0012 | 0.0025 | 0.0104 |
| 18.19 to 19.15 | 0.0417 | 0.0359 | 0.0010 | 0.0020 | 0.0028 |
| 19.15 to 20.11 | 0.0009 | 0.0007 | 0.0000 | 0.0000 | 0.0001 |
| 21.06 to 22.02 | 0.0357 | 0.0299 | 0.0001 | 0.0002 | 0.0055 |
| 22.02 to 22.98 | 0.0755 | 0.0631 | 0.0001 | 0.0003 | 0.0120 |
| 22.98 to 23.93 | 0.0794 | 0.0664 | 0.0001 | 0.0002 | 0.0127 |
| 23.93 to 24.89 | 0.0623 | 0.0535 | 0.0001 | 0.0003 | 0.0084 |
| 24.89 to 25.85 | 0.0724 | 0.0633 | 0.0001 | 0.0004 | 0.0087 |
| 25.85 to 26.81 | 0.0831 | 0.0715 | 0.0001 | 0.0001 | 0.0114 |
| 26.81 to 27.76 | 0.0557 | 0.0479 | 0.0001 | 0.0000 | 0.0076 |
| 27.76 to 28.72 | 0.0360 | 0.0314 | 0.0001 | 0.0000 | 0.0045 |

#### Heat capacity and entropy

With x = hν/kT, a mode adds k·x²eˣ/(eˣ − 1)² to the heat capacity, k[x/(eˣ − 1) − ln(1 − e⁻ˣ)] to the entropy, and hν/2 + kT ln(1 − e⁻ˣ) to the free energy. These are averaged over the mesh, and given per atom. The mean square frequency is 172.32 THz², which corresponds to a Debye temperature of (h/k)·√(5⟨ν²⟩/3) = 813 K.

| T (K) | Free energy (meV) | Energy (meV) | Entropy (k) | Cv (k) | Cv (J/(g K)) |
| --- | --- | --- | --- | --- | --- |
| 0 | 65.36 | 65.36 | 0.0000 | 0.0000 | 0.0000 |
| 30 | 65.29 | 65.56 | 0.1015 | 0.2524 | 0.0569 |
| 40 | 65.17 | 65.84 | 0.1963 | 0.4140 | 0.0933 |
| 50 | 64.95 | 66.27 | 0.3054 | 0.5675 | 0.1280 |
| 75 | 63.98 | 67.86 | 0.6009 | 0.9011 | 0.2032 |
| 100 | 62.36 | 70.11 | 0.8988 | 1.1749 | 0.2649 |
| 125 | 60.11 | 72.89 | 1.1862 | 1.4024 | 0.3162 |
| 150 | 57.26 | 76.12 | 1.4593 | 1.5937 | 0.3593 |
| 200 | 49.87 | 83.68 | 1.9616 | 1.8977 | 0.4278 |
| 250 | 40.43 | 92.37 | 2.4107 | 2.1258 | 0.4793 |
| 300 | 29.16 | 101.92 | 2.8143 | 2.2989 | 0.5183 |
| 350 | 16.24 | 112.12 | 3.1790 | 2.4307 | 0.5480 |
| 400 | 1.81 | 122.82 | 3.5105 | 2.5318 | 0.5708 |
| 450 | −13.97 | 133.90 | 3.8134 | 2.6101 | 0.5885 |
| 500 | −31.01 | 145.29 | 4.0917 | 2.6715 | 0.6023 |
| 600 | −68.46 | 168.71 | 4.5871 | 2.7591 | 0.6221 |
| 700 | −109.88 | 192.75 | 5.0171 | 2.8168 | 0.6351 |
| 800 | −154.78 | 217.21 | 5.3959 | 2.8564 | 0.6440 |
| 900 | −202.76 | 241.95 | 5.7341 | 2.8847 | 0.6504 |
| 1000 | −253.51 | 266.90 | 6.0392 | 2.9055 | 0.6551 |

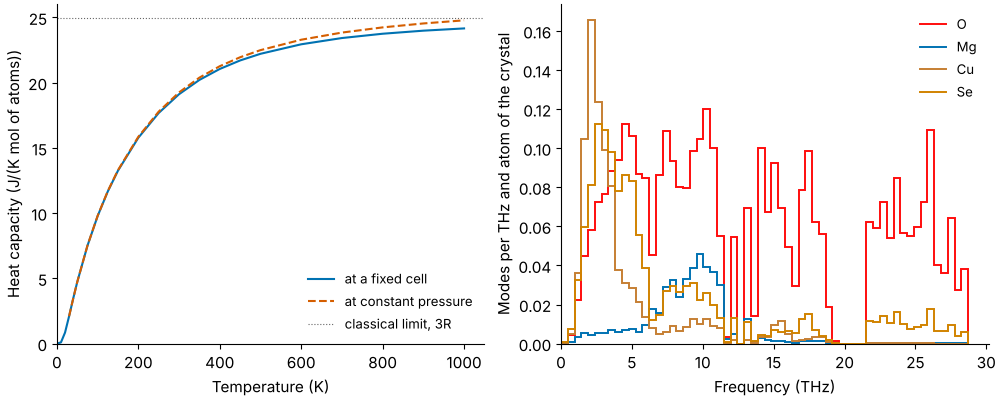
The lattice's heat capacity in S4 (left), and the density of the phonons from which it comes, divided among the elements by their shares of each mode's kinetic energy (right).

#### Stiffness

The cell was strained by ±0.6% in each of the six Voigt directions, with shears as engineering strains, and its atoms were relaxed each time. x, y and z are the Cartesian axes in which the conventional cell's unit vectors are a = (−1.000, 0.000, 0.000), b = (−0.049, 0.999, 0.000), c = (0.004, 0.025, −1.000). Stresses are in GPa, and positive in tension.

| Strain | xx | yy | zz | yz | xz | xy | Energy (meV/atom) | Largest shift (Å) |
| --- | --- | --- | --- | --- | --- | --- | --- | --- |
| +xx | 0.299 | 0.181 | 0.131 | −0.005 | 0.008 | −0.003 | 0.076 | 0.026 |
| −xx | −0.316 | −0.188 | −0.137 | 0.006 | −0.009 | 0.001 | 0.079 | 0.025 |
| +yy | 0.179 | 0.717 | 0.261 | 0.008 | 0.010 | −0.005 | 0.183 | 0.027 |
| −yy | −0.191 | −0.752 | −0.272 | −0.015 | −0.009 | 0.006 | 0.189 | 0.027 |
| +zz | 0.129 | 0.260 | 0.679 | −0.009 | 0.009 | 0.002 | 0.173 | 0.019 |
| −zz | −0.139 | −0.273 | −0.705 | 0.009 | −0.010 | −0.002 | 0.178 | 0.018 |
| +yz | −0.007 | 0.009 | −0.010 | 0.215 | 0.000 | 0.016 | 0.054 | 0.013 |
| −yz | 0.005 | −0.014 | 0.008 | −0.216 | 0.000 | −0.016 | 0.054 | 0.013 |
| +xz | 0.008 | 0.008 | 0.008 | 0.000 | 0.142 | 0.005 | 0.036 | 0.011 |
| −xz | −0.010 | −0.010 | −0.011 | 0.000 | −0.142 | −0.005 | 0.036 | 0.011 |
| +xy | −0.003 | −0.006 | 0.002 | 0.016 | 0.005 | 0.116 | 0.029 | 0.013 |
| −xy | 0.001 | 0.005 | −0.002 | −0.016 | −0.005 | −0.116 | 0.029 | 0.013 |

Each column of the stiffness is the difference between two such stresses over 0.012. So C₁₁ = (0.299 − (−0.316))/0.012 = 51.2 GPa. Making the matrix symmetric and giving it the relaxed structure's symmetry changes no entry by more than 0.1 GPa.

| C (GPa) | xx | yy | zz | yz | xz | xy |
| --- | --- | --- | --- | --- | --- | --- |
| xx | 51.2 | 30.8 | 22.3 | −1.0 | 1.5 | −0.3 |
| yy | 30.8 | 122.4 | 44.4 | 1.9 | 1.5 | −0.9 |
| zz | 22.3 | 44.4 | 115.4 | −1.5 | 1.6 | 0.3 |
| yz | −1.0 | 1.9 | −1.5 | 35.9 | 0.0 | 2.7 |
| xz | 1.5 | 1.5 | 1.6 | 0.0 | 23.6 | 0.9 |
| xy | −0.3 | −0.9 | 0.3 | 2.7 | 0.9 | 19.3 |

Its least eigenvalue is 18.7 GPa, so it resists every strain. Its inverse is the compliance S, and one over the sum of S's upper left nine entries is the static bulk modulus under even pressure, 43.2 GPa.

#### Grüneisen parameters

The force constants were calculated again in each of the twelve strained cells. A mode with eigenvector e and angular frequency ω then has γᵢ = −⟨e|∂D/∂εᵢ|e⟩/(2ω²) = −∂ln ω/∂εᵢ, where D is the dynamical matrix, and its volume parameter is the mean of γ along x, y and z. The optical modes at Γ are these. Modes within 0.005 THz share their mean. No separate long-range electric term is added to the phonons, so the splitting of longitudinal from transverse optical modes is missing at Γ and rough near it.

| Mode | THz | Mostly | γ xx | γ yy | γ zz | γ volume |
| --- | --- | --- | --- | --- | --- | --- |
| 4 | 1.22 | Cu 41% | 0.24 | −2.02 | −1.73 | −1.17 |
| 5 | 1.50 | Cu 55% | 0.76 | 0.15 | −0.83 | 0.02 |
| 6 | 1.52 | Cu 52% | 0.65 | −0.39 | 0.91 | 0.39 |
| 7 | 1.62 | Cu 40% | 0.28 | 0.35 | 0.01 | 0.21 |
| 8 | 1.86 | Cu 53% | −0.06 | 1.44 | 0.32 | 0.57 |
| 9 | 1.90 | Cu 54% | 0.01 | −0.49 | −0.10 | −0.20 |
| 10 | 1.92 | Cu 50% | 0.41 | 0.26 | −0.30 | 0.12 |
| 11 | 2.05 | Cu 45% | 0.35 | 0.31 | 1.23 | 0.63 |
| 12 | 2.09 | Cu 60% | −0.41 | 0.05 | 1.14 | 0.26 |
| 13 | 2.13 | Cu 66% | 0.10 | 0.92 | 0.96 | 0.66 |
| 14 | 2.23 | Se 40% | 0.22 | 0.94 | 0.37 | 0.51 |
| 15 | 2.26 | Se 41% | 0.67 | 1.39 | 0.26 | 0.77 |
| 16 | 2.31 | Cu 45% | 0.54 | 0.30 | 0.61 | 0.48 |
| 17 | 2.32 | Cu 51% | 0.53 | 0.70 | 0.80 | 0.68 |
| 18 | 2.37 | Cu 65% | 0.80 | 0.85 | 0.51 | 0.72 |
| 19 | 2.44 | Cu 49% | 0.35 | 0.33 | 0.21 | 0.30 |
| 20 | 2.52 | Cu 40% | 0.32 | 0.82 | 0.18 | 0.44 |
| 21 | 2.55 | Cu 46% | 0.12 | 1.43 | 0.37 | 0.64 |
| 22 | 2.58 | Cu 39% | 0.45 | 0.63 | 0.27 | 0.45 |
| 23 | 2.64 | Cu 55% | 0.44 | 0.89 | 0.39 | 0.57 |
| 24 | 2.68 | Cu 52% | 0.97 | 0.91 | 0.02 | 0.63 |
| 25 | 2.82 | Se 51% | 0.77 | 0.65 | 0.91 | 0.77 |
| 26 | 2.86 | Cu 44% | 0.54 | 0.76 | 0.18 | 0.49 |
| 27 | 2.87 | Cu 59% | 0.54 | 0.76 | 0.18 | 0.49 |
| 28 | 2.98 | Cu 42% | 0.54 | 1.18 | 0.23 | 0.65 |
| 29 | 3.00 | Cu 46% | 0.90 | 0.50 | 0.80 | 0.73 |
| 30 | 3.02 | Se 38% | 0.39 | 1.18 | 0.81 | 0.79 |
| 31 | 3.12 | Se 36% | 1.40 | 0.79 | 0.70 | 0.96 |
| 32 | 3.26 | Se 40% | 0.89 | 0.83 | 0.73 | 0.82 |
| 33 | 3.34 | Cu 39% | 1.08 | 1.29 | 0.61 | 0.99 |
| 34 | 3.36 | Cu 41% | 1.10 | 0.59 | 0.33 | 0.67 |
| 35 | 3.46 | Se 35% | 0.96 | 0.41 | 0.67 | 0.68 |
| 36 | 3.50 | O 49% | 1.99 | 1.38 | −0.35 | 1.01 |
| 37 | 3.55 | Se 45% | 1.26 | 1.06 | 0.39 | 0.90 |
| 38 | 3.64 | Cu 54% | 0.25 | −0.06 | 0.98 | 0.39 |
| 39 | 3.68 | Se 40% | 0.78 | 0.94 | 0.13 | 0.62 |
| 40 | 3.79 | Se 44% | 0.79 | 0.62 | 0.21 | 0.54 |
| 41 | 3.86 | Se 43% | 1.00 | 1.19 | 0.51 | 0.90 |
| 42 | 3.92 | O 46% | 0.86 | 0.57 | 0.45 | 0.63 |
| 43 | 4.01 | O 54% | 0.79 | 1.04 | 0.29 | 0.71 |
| 44 | 4.02 | O 46% | 1.04 | 1.05 | 0.38 | 0.82 |
| 45 | 4.13 | O 47% | 0.64 | 0.05 | 0.23 | 0.30 |
| 46 | 4.18 | O 41% | 0.40 | 0.59 | −0.03 | 0.32 |
| 47 | 4.36 | O 52% | 1.41 | 1.18 | 0.78 | 1.12 |
| 48 | 4.38 | O 49% | 1.08 | 1.60 | 0.48 | 1.05 |
| 49 | 4.54 | O 53% | 0.70 | 0.63 | 0.63 | 0.65 |
| 50 | 4.57 | Se 44% | 1.19 | 0.51 | 0.40 | 0.70 |
| 51 | 4.63 | Se 44% | 0.96 | 0.95 | 0.55 | 0.82 |
| 52 | 4.75 | O 54% | 1.40 | 1.20 | 0.54 | 1.05 |
| 53 | 4.82 | O 60% | 1.03 | 0.93 | 0.08 | 0.68 |
| 54 | 4.86 | O 52% | 1.32 | 1.25 | 0.93 | 1.17 |
| 55 | 4.90 | Se 49% | 0.87 | 1.18 | 0.98 | 1.01 |
| 56 | 5.09 | O 55% | 1.06 | 0.69 | 0.49 | 0.75 |
| 57 | 5.13 | O 45% | 0.56 | 1.01 | 0.44 | 0.67 |
| 58 | 5.20 | Se 45% | 0.90 | 1.24 | 0.82 | 0.99 |
| 59 | 5.28 | O 39% | 0.93 | 0.83 | 0.55 | 0.77 |
| 60 | 5.35 | Se 47% | 1.76 | 0.91 | 0.45 | 1.04 |
| 61 | 5.39 | O 46% | 1.13 | 0.86 | 0.71 | 0.90 |
| 62 | 5.56 | O 54% | 0.92 | 0.64 | 0.45 | 0.67 |
| 63 | 5.66 | O 57% | 0.97 | 0.75 | 0.53 | 0.75 |
| 64 | 5.86 | O 50% | 1.24 | 0.48 | 1.06 | 0.93 |
| 65 | 5.95 | O 61% | 0.99 | 1.01 | 1.03 | 1.01 |
| 66 | 6.00 | O 56% | 0.97 | 1.45 | 1.03 | 1.15 |
| 67 | 6.16 | O 49% | 1.17 | 1.59 | 0.67 | 1.15 |
| 68 | 6.29 | O 65% | 0.97 | 1.14 | 0.66 | 0.92 |
| 69 | 6.52 | O 55% | 0.47 | 1.88 | 1.03 | 1.13 |
| 70 | 6.66 | O 75% | 0.38 | 0.69 | 1.01 | 0.69 |
| 71 | 6.76 | O 62% | 0.52 | 1.50 | 0.97 | 1.00 |
| 72 | 7.04 | O 71% | 0.49 | 1.15 | 1.02 | 0.89 |
| 73 | 7.14 | O 69% | 0.37 | 0.62 | 0.81 | 0.60 |
| 74 | 7.27 | O 70% | 0.77 | 0.73 | 0.92 | 0.80 |
| 75 | 7.36 | O 54% | 0.96 | 0.27 | 1.10 | 0.77 |
| 76 | 7.52 | O 64% | 0.60 | 0.61 | 0.69 | 0.63 |
| 77 | 7.59 | O 60% | 0.53 | 0.44 | 0.79 | 0.59 |
| 78 | 7.62 | O 50% | 0.64 | 0.71 | 0.96 | 0.77 |
| 79 | 7.78 | O 50% | 1.15 | 0.40 | 1.46 | 1.01 |
| 80 | 7.95 | O 69% | 0.38 | 0.77 | 0.88 | 0.68 |
| 81 | 8.05 | O 47% | 0.46 | 1.18 | 0.97 | 0.87 |
| 82 | 8.19 | O 75% | 0.59 | 0.62 | 1.05 | 0.76 |
| 83 | 8.31 | O 51% | 0.45 | 0.98 | 1.31 | 0.91 |
| 84 | 8.33 | O 60% | 0.68 | 0.34 | 1.18 | 0.73 |
| 85 | 8.55 | O 56% | 0.69 | 0.90 | 1.05 | 0.88 |
| 86 | 8.59 | O 50% | 0.41 | 0.38 | 0.87 | 0.55 |
| 87 | 8.71 | O 55% | 0.22 | 0.46 | 0.43 | 0.37 |
| 88 | 8.87 | O 45% | 0.39 | 0.78 | 1.13 | 0.77 |
| 89 | 8.89 | O 63% | 0.56 | 0.73 | 1.24 | 0.84 |
| 90 | 9.02 | O 66% | 0.34 | 0.78 | 1.05 | 0.72 |
| 91 | 9.21 | O 42% | 0.45 | 0.75 | 0.76 | 0.65 |
| 92 | 9.31 | O 60% | 0.34 | 0.87 | 0.53 | 0.58 |
| 93 | 9.35 | O 54% | 0.39 | 1.63 | 1.10 | 1.04 |
| 94 | 9.45 | O 58% | 0.21 | 1.36 | 0.95 | 0.84 |
| 95 | 9.52 | O 45% | 0.44 | 0.98 | 1.14 | 0.85 |
| 96 | 9.57 | O 70% | 0.22 | 1.29 | 0.84 | 0.78 |
| 97 | 9.72 | Mg 49% | 1.10 | 0.46 | 1.32 | 0.96 |
| 98 | 9.89 | O 51% | 0.49 | 0.82 | 1.05 | 0.79 |
| 99 | 9.95 | Mg 44% | 1.02 | 0.28 | 0.97 | 0.76 |
| 100 | 10.01 | O 70% | 0.35 | 0.56 | 1.03 | 0.65 |
| 101 | 10.12 | O 75% | 0.31 | 0.61 | 0.82 | 0.58 |
| 102 | 10.16 | O 60% | 0.49 | 0.86 | 0.71 | 0.68 |
| 103 | 10.29 | O 72% | 0.21 | 0.61 | 0.77 | 0.53 |
| 104 | 10.35 | O 62% | 0.72 | 0.22 | 0.73 | 0.55 |
| 105 | 10.42 | O 65% | 0.38 | 0.81 | 0.71 | 0.63 |
| 106 | 10.70 | O 61% | 0.66 | 1.35 | 0.68 | 0.89 |
| 107 | 10.78 | O 63% | 0.61 | 1.25 | 0.55 | 0.80 |
| 108 | 10.84 | O 50% | 0.27 | 1.47 | 1.10 | 0.95 |
| 109 | 10.90 | O 68% | 0.39 | 0.74 | 0.46 | 0.53 |
| 110 | 11.00 | O 54% | 0.45 | 1.01 | 1.13 | 0.86 |
| 111 | 11.23 | O 47% | 0.33 | 1.37 | 0.94 | 0.88 |
| 112 | 11.51 | O 44% | 0.40 | 1.14 | 1.03 | 0.85 |
| 113 | 12.12 | O 71% | 0.59 | 0.74 | 1.13 | 0.82 |
| 114 | 12.17 | O 77% | 0.37 | 0.81 | 0.41 | 0.53 |
| 115 | 13.09 | O 57% | 0.30 | 1.59 | 0.54 | 0.81 |
| 116 | 13.26 | O 81% | 0.32 | 1.60 | 0.59 | 0.83 |
| 117 | 13.40 | O 84% | 0.27 | 1.88 | 0.93 | 1.03 |
| 118 | 13.94 | O 90% | −0.14 | 1.06 | 0.43 | 0.45 |
| 119 | 14.14 | O 89% | 0.05 | 0.70 | 0.48 | 0.41 |
| 120 | 14.28 | O 91% | 0.21 | 1.17 | 0.81 | 0.73 |
| 121 | 14.43 | O 90% | 0.25 | 1.01 | 0.67 | 0.64 |
| 122 | 14.54 | O 87% | 0.20 | 1.46 | 0.73 | 0.79 |
| 123 | 14.90 | O 82% | −0.04 | 1.17 | 0.72 | 0.62 |
| 124 | 15.19 | O 82% | 0.18 | 1.54 | 0.46 | 0.73 |
| 125 | 15.26 | O 86% | 0.07 | 1.78 | 0.41 | 0.75 |
| 126 | 15.48 | O 79% | 0.04 | 1.38 | 0.94 | 0.79 |
| 127 | 15.78 | O 77% | 0.42 | 0.81 | 0.54 | 0.59 |
| 128 | 15.86 | O 82% | −0.20 | 0.70 | 0.64 | 0.38 |
| 129 | 16.02 | O 81% | −0.27 | 0.59 | 0.55 | 0.29 |
| 130 | 16.22 | O 80% | 0.07 | 1.00 | 0.79 | 0.62 |
| 131 | 16.85 | O 78% | 0.16 | 0.12 | 0.62 | 0.30 |
| 132 | 17.01 | O 86% | −0.06 | 0.65 | 1.06 | 0.55 |
| 133 | 17.10 | O 87% | 0.09 | 0.66 | 0.91 | 0.55 |
| 134 | 17.34 | O 80% | −0.02 | 0.30 | 0.55 | 0.27 |
| 135 | 17.49 | O 86% | 0.06 | 0.51 | 1.01 | 0.53 |
| 136 | 17.58 | O 87% | −0.02 | 0.48 | 1.03 | 0.50 |
| 137 | 17.82 | O 83% | −0.06 | 0.44 | 1.06 | 0.48 |
| 138 | 18.08 | O 86% | 0.13 | 0.60 | 1.14 | 0.63 |
| 139 | 18.43 | O 87% | 0.07 | 0.70 | 0.87 | 0.55 |
| 140 | 18.85 | O 88% | −0.12 | 0.53 | 1.02 | 0.48 |
| 141 | 21.59 | O 84% | 0.46 | 0.38 | 0.93 | 0.59 |
| 142 | 21.79 | O 84% | 0.26 | 0.24 | 0.86 | 0.45 |
| 143 | 22.21 | O 84% | 0.24 | 0.36 | 0.81 | 0.47 |
| 144 | 22.28 | O 83% | 0.23 | 0.36 | 0.72 | 0.44 |
| 145 | 22.54 | O 84% | 0.23 | 0.46 | 0.72 | 0.47 |
| 146 | 22.75 | O 83% | 0.24 | 0.51 | 0.65 | 0.47 |
| 147 | 22.88 | O 82% | 0.29 | 0.54 | 0.56 | 0.46 |
| 148 | 23.31 | O 84% | 0.24 | 0.78 | 0.61 | 0.54 |
| 149 | 23.48 | O 83% | 0.13 | 0.42 | 0.61 | 0.38 |
| 150 | 23.50 | O 83% | 0.15 | 0.46 | 0.44 | 0.35 |
| 151 | 23.82 | O 84% | 0.09 | 0.28 | 0.46 | 0.28 |
| 152 | 24.07 | O 85% | 0.32 | 0.60 | 0.56 | 0.49 |
| 153 | 24.25 | O 84% | 0.13 | 0.60 | 0.51 | 0.41 |
| 154 | 24.68 | O 89% | 0.07 | 0.29 | 0.33 | 0.23 |
| 155 | 24.85 | O 87% | −0.14 | 0.08 | 0.17 | 0.04 |
| 156 | 25.23 | O 87% | −0.02 | 0.31 | 0.27 | 0.19 |
| 157 | 25.40 | O 88% | 0.00 | 0.41 | 0.27 | 0.23 |
| 158 | 25.51 | O 87% | −0.06 | 0.33 | 0.24 | 0.17 |
| 159 | 25.87 | O 88% | 0.09 | 0.58 | 0.26 | 0.31 |
| 160 | 26.01 | O 87% | 0.06 | 0.52 | 0.24 | 0.28 |
| 161 | 26.07 | O 85% | 0.02 | 0.57 | 0.21 | 0.27 |
| 162 | 26.17 | O 86% | 0.13 | 0.55 | 0.17 | 0.28 |
| 163 | 26.60 | O 87% | 0.02 | 0.61 | 0.28 | 0.30 |
| 164 | 26.87 | O 86% | 0.11 | 0.53 | 0.25 | 0.29 |
| 165 | 27.46 | O 87% | −0.02 | 0.47 | 0.28 | 0.24 |
| 166 | 27.51 | O 86% | −0.02 | −0.06 | 0.04 | −0.02 |
| 167 | 28.26 | O 87% | 0.04 | 0.09 | 0.03 | 0.06 |
| 168 | 28.42 | O 87% | 0.07 | 0.14 | 0.05 | 0.09 |

Over the whole mesh, with the branches numbered by frequency at each wave vector:

| Branch | Range (THz) | Mean γ | Its standard deviation | Heat capacity at 300 K (k) | Mostly |
| --- | --- | --- | --- | --- | --- |
| 1 | 0.09i to 1.39 | 0.48 | 0.48 | 0.984 | Se 38% |
| 2 | 0.31 to 1.49 | 0.55 | 0.53 | 0.997 | Se 37% |
| 3 | 0.51 to 1.56 | 0.32 | 0.67 | 0.996 | Cu 42% |
| 4 | 1.16 to 1.65 | 0.32 | 0.54 | 0.995 | Cu 43% |
| 5 | 1.38 to 1.73 | 0.27 | 0.42 | 0.995 | Cu 48% |
| 6 | 1.52 to 1.77 | 0.35 | 0.33 | 0.994 | Cu 48% |
| 7 | 1.62 to 1.83 | 0.49 | 0.28 | 0.993 | Cu 50% |
| 8 | 1.76 to 1.90 | 0.41 | 0.25 | 0.993 | Cu 51% |
| 9 | 1.81 to 1.97 | 0.43 | 0.27 | 0.992 | Cu 52% |
| 10 | 1.89 to 2.02 | 0.49 | 0.27 | 0.992 | Cu 52% |
| 11 | 1.96 to 2.07 | 0.48 | 0.24 | 0.991 | Cu 53% |
| 12 | 2.03 to 2.14 | 0.54 | 0.22 | 0.991 | Cu 55% |
| 13 | 2.08 to 2.19 | 0.56 | 0.21 | 0.990 | Cu 57% |
| 14 | 2.12 to 2.24 | 0.51 | 0.19 | 0.990 | Cu 55% |
| 15 | 2.17 to 2.31 | 0.51 | 0.18 | 0.989 | Cu 55% |
| 16 | 2.22 to 2.39 | 0.57 | 0.19 | 0.989 | Cu 53% |
| 17 | 2.28 to 2.43 | 0.55 | 0.21 | 0.988 | Cu 49% |
| 18 | 2.35 to 2.48 | 0.61 | 0.24 | 0.988 | Cu 45% |
| 19 | 2.41 to 2.54 | 0.66 | 0.22 | 0.987 | Cu 43% |
| 20 | 2.45 to 2.61 | 0.72 | 0.23 | 0.986 | Cu 39% |
| 21 | 2.53 to 2.65 | 0.72 | 0.24 | 0.986 | Se 37% |
| 22 | 2.56 to 2.71 | 0.72 | 0.20 | 0.985 | Se 39% |
| 23 | 2.62 to 2.75 | 0.74 | 0.17 | 0.985 | Cu 37% |
| 24 | 2.69 to 2.82 | 0.83 | 0.20 | 0.984 | Cu 42% |
| 25 | 2.76 to 2.90 | 0.84 | 0.22 | 0.983 | Cu 40% |
| 26 | 2.79 to 2.96 | 0.82 | 0.19 | 0.983 | Cu 40% |
| 27 | 2.86 to 2.99 | 0.80 | 0.20 | 0.982 | Cu 39% |
| 28 | 2.91 to 3.06 | 0.85 | 0.24 | 0.981 | Cu 39% |
| 29 | 2.93 to 3.13 | 0.89 | 0.19 | 0.981 | Cu 37% |
| 30 | 2.99 to 3.19 | 0.91 | 0.17 | 0.980 | Se 41% |
| 31 | 3.07 to 3.24 | 0.92 | 0.16 | 0.979 | Se 41% |
| 32 | 3.14 to 3.29 | 0.93 | 0.15 | 0.978 | Se 40% |
| 33 | 3.23 to 3.38 | 0.87 | 0.13 | 0.977 | Se 36% |
| 34 | 3.29 to 3.44 | 0.93 | 0.15 | 0.976 | Se 39% |
| 35 | 3.35 to 3.50 | 0.89 | 0.15 | 0.975 | Se 40% |
| 36 | 3.44 to 3.55 | 0.79 | 0.19 | 0.974 | Se 38% |
| 37 | 3.50 to 3.63 | 0.65 | 0.14 | 0.973 | Cu 34% |
| 38 | 3.60 to 3.68 | 0.59 | 0.15 | 0.972 | Cu 41% |
| 39 | 3.65 to 3.74 | 0.70 | 0.15 | 0.971 | Se 34% |
| 40 | 3.70 to 3.82 | 0.82 | 0.11 | 0.971 | O 38% |
| 41 | 3.75 to 3.90 | 0.82 | 0.12 | 0.969 | Se 38% |
| 42 | 3.83 to 3.95 | 0.82 | 0.15 | 0.968 | O 41% |
| 43 | 3.91 to 4.04 | 0.76 | 0.13 | 0.967 | O 43% |
| 44 | 3.98 to 4.16 | 0.64 | 0.12 | 0.966 | O 44% |
| 45 | 4.10 to 4.24 | 0.66 | 0.14 | 0.964 | O 46% |
| 46 | 4.16 to 4.31 | 0.61 | 0.13 | 0.963 | O 45% |
| 47 | 4.23 to 4.38 | 0.67 | 0.16 | 0.961 | O 45% |
| 48 | 4.32 to 4.46 | 0.80 | 0.14 | 0.960 | O 48% |
| 49 | 4.40 to 4.56 | 0.77 | 0.17 | 0.958 | O 50% |
| 50 | 4.46 to 4.65 | 0.69 | 0.14 | 0.957 | O 50% |
| 51 | 4.54 to 4.70 | 0.73 | 0.15 | 0.956 | O 48% |
| 52 | 4.60 to 4.75 | 0.84 | 0.14 | 0.954 | O 45% |
| 53 | 4.69 to 4.84 | 0.79 | 0.13 | 0.953 | O 47% |
| 54 | 4.79 to 4.92 | 0.75 | 0.16 | 0.951 | O 48% |
| 55 | 4.86 to 5.00 | 0.80 | 0.14 | 0.950 | O 48% |
| 56 | 4.94 to 5.09 | 0.75 | 0.16 | 0.948 | O 47% |
| 57 | 5.00 to 5.17 | 0.81 | 0.13 | 0.947 | O 47% |
| 58 | 5.09 to 5.25 | 0.84 | 0.15 | 0.945 | O 46% |
| 59 | 5.19 to 5.30 | 0.87 | 0.15 | 0.943 | O 46% |
| 60 | 5.27 to 5.41 | 0.89 | 0.12 | 0.941 | O 50% |
| 61 | 5.39 to 5.52 | 0.90 | 0.12 | 0.939 | O 49% |
| 62 | 5.47 to 5.66 | 0.84 | 0.13 | 0.936 | O 53% |
| 63 | 5.55 to 5.75 | 0.85 | 0.15 | 0.935 | O 51% |
| 64 | 5.65 to 5.87 | 0.80 | 0.13 | 0.932 | O 59% |
| 65 | 5.74 to 6.02 | 0.88 | 0.10 | 0.929 | O 62% |
| 66 | 5.84 to 6.15 | 0.91 | 0.10 | 0.927 | O 56% |
| 67 | 5.93 to 6.19 | 0.93 | 0.09 | 0.925 | O 56% |
| 68 | 6.07 to 6.40 | 1.07 | 0.09 | 0.921 | O 56% |
| 69 | 6.37 to 6.58 | 1.34 | 0.17 | 0.915 | O 47% |
| 70 | 6.60 to 6.82 | 0.63 | 0.19 | 0.909 | O 69% |
| 71 | 6.74 to 6.92 | 0.80 | 0.19 | 0.906 | O 73% |
| 72 | 6.93 to 7.15 | 0.66 | 0.09 | 0.901 | O 71% |
| 73 | 7.09 to 7.23 | 0.75 | 0.13 | 0.898 | O 68% |
| 74 | 7.19 to 7.39 | 0.68 | 0.10 | 0.894 | O 69% |
| 75 | 7.27 to 7.44 | 0.71 | 0.09 | 0.892 | O 64% |
| 76 | 7.33 to 7.56 | 0.65 | 0.08 | 0.889 | O 63% |
| 77 | 7.49 to 7.64 | 0.65 | 0.09 | 0.886 | O 60% |
| 78 | 7.59 to 7.76 | 0.70 | 0.07 | 0.883 | O 58% |
| 79 | 7.71 to 7.88 | 0.70 | 0.08 | 0.880 | O 60% |
| 80 | 7.85 to 7.99 | 0.83 | 0.12 | 0.876 | O 54% |
| 81 | 7.94 to 8.12 | 0.87 | 0.15 | 0.873 | O 52% |
| 82 | 8.01 to 8.20 | 0.81 | 0.08 | 0.871 | O 62% |
| 83 | 8.17 to 8.33 | 0.76 | 0.09 | 0.867 | O 62% |
| 84 | 8.26 to 8.44 | 0.87 | 0.15 | 0.864 | O 51% |
| 85 | 8.33 to 8.59 | 0.71 | 0.14 | 0.860 | O 61% |
| 86 | 8.56 to 8.69 | 0.59 | 0.09 | 0.855 | O 58% |
| 87 | 8.64 to 8.84 | 0.52 | 0.13 | 0.852 | O 53% |
| 88 | 8.71 to 8.96 | 0.73 | 0.16 | 0.848 | O 50% |
| 89 | 8.86 to 9.06 | 0.82 | 0.14 | 0.845 | O 52% |
| 90 | 8.99 to 9.17 | 0.80 | 0.20 | 0.841 | O 55% |
| 91 | 9.12 to 9.27 | 0.73 | 0.15 | 0.838 | O 53% |
| 92 | 9.21 to 9.39 | 0.79 | 0.11 | 0.834 | O 56% |
| 93 | 9.32 to 9.46 | 0.81 | 0.12 | 0.831 | O 56% |
| 94 | 9.43 to 9.65 | 0.89 | 0.12 | 0.828 | O 55% |
| 95 | 9.48 to 9.70 | 0.87 | 0.10 | 0.825 | O 56% |
| 96 | 9.60 to 9.80 | 0.85 | 0.12 | 0.821 | O 57% |
| 97 | 9.73 to 9.88 | 0.84 | 0.12 | 0.818 | O 56% |
| 98 | 9.82 to 9.98 | 0.82 | 0.16 | 0.815 | O 59% |
| 99 | 9.94 to 10.05 | 0.58 | 0.11 | 0.811 | O 58% |
| 100 | 10.00 to 10.16 | 0.63 | 0.09 | 0.809 | O 58% |
| 101 | 10.07 to 10.26 | 0.69 | 0.08 | 0.806 | O 61% |
| 102 | 10.15 to 10.34 | 0.65 | 0.07 | 0.803 | O 62% |
| 103 | 10.23 to 10.39 | 0.67 | 0.08 | 0.801 | O 62% |
| 104 | 10.35 to 10.51 | 0.65 | 0.12 | 0.797 | O 59% |
| 105 | 10.43 to 10.68 | 0.69 | 0.10 | 0.794 | O 60% |
| 106 | 10.57 to 10.75 | 0.78 | 0.16 | 0.789 | O 62% |
| 107 | 10.70 to 10.84 | 0.79 | 0.12 | 0.785 | O 61% |
| 108 | 10.81 to 10.91 | 0.77 | 0.12 | 0.782 | O 61% |
| 109 | 10.88 to 11.04 | 0.79 | 0.09 | 0.779 | O 58% |
| 110 | 11.01 to 11.26 | 0.84 | 0.14 | 0.773 | O 53% |
| 111 | 11.17 to 11.61 | 0.91 | 0.08 | 0.768 | O 50% |
| 112 | 11.34 to 11.73 | 0.80 | 0.03 | 0.762 | O 51% |
| 113 | 12.09 to 12.19 | 0.80 | 0.02 | 0.737 | O 70% |
| 114 | 12.18 to 12.26 | 0.54 | 0.02 | 0.734 | O 76% |
| 115 | 13.05 to 13.14 | 0.81 | 0.01 | 0.702 | O 59% |
| 116 | 13.27 to 13.34 | 0.88 | 0.07 | 0.695 | O 80% |
| 117 | 13.38 to 13.45 | 0.98 | 0.07 | 0.691 | O 83% |
| 118 | 13.88 to 14.05 | 0.44 | 0.02 | 0.671 | O 90% |
| 119 | 14.07 to 14.28 | 0.46 | 0.05 | 0.664 | O 89% |
| 120 | 14.21 to 14.34 | 0.72 | 0.04 | 0.659 | O 91% |
| 121 | 14.40 to 14.45 | 0.66 | 0.03 | 0.653 | O 90% |
| 122 | 14.55 to 14.68 | 0.82 | 0.03 | 0.646 | O 86% |
| 123 | 14.81 to 14.95 | 0.62 | 0.03 | 0.636 | O 83% |
| 124 | 14.98 to 15.18 | 0.69 | 0.03 | 0.629 | O 84% |
| 125 | 15.20 to 15.30 | 0.75 | 0.02 | 0.622 | O 85% |
| 126 | 15.44 to 15.56 | 0.76 | 0.03 | 0.614 | O 78% |
| 127 | 15.68 to 15.81 | 0.45 | 0.07 | 0.605 | O 79% |
| 128 | 15.75 to 15.88 | 0.46 | 0.05 | 0.602 | O 78% |
| 129 | 15.99 to 16.29 | 0.37 | 0.03 | 0.590 | O 82% |
| 130 | 16.25 to 16.63 | 0.57 | 0.04 | 0.581 | O 80% |
| 131 | 16.82 to 16.95 | 0.35 | 0.05 | 0.563 | O 80% |
| 132 | 16.94 to 17.08 | 0.58 | 0.06 | 0.558 | O 86% |
| 133 | 17.10 to 17.34 | 0.52 | 0.05 | 0.551 | O 83% |
| 134 | 17.34 to 17.46 | 0.35 | 0.05 | 0.544 | O 83% |
| 135 | 17.47 to 17.69 | 0.49 | 0.03 | 0.539 | O 87% |
| 136 | 17.59 to 17.82 | 0.50 | 0.03 | 0.534 | O 85% |
| 137 | 17.81 to 18.15 | 0.52 | 0.05 | 0.523 | O 85% |
| 138 | 18.05 to 18.43 | 0.54 | 0.05 | 0.516 | O 85% |
| 139 | 18.23 to 19.20 | 0.50 | 0.03 | 0.505 | O 86% |
| 140 | 18.55 to 19.54 | 0.50 | 0.03 | 0.497 | O 86% |
| 141 | 21.56 to 21.73 | 0.60 | 0.01 | 0.402 | O 84% |
| 142 | 21.75 to 21.90 | 0.44 | 0.02 | 0.396 | O 84% |
| 143 | 22.12 to 22.28 | 0.52 | 0.02 | 0.384 | O 84% |
| 144 | 22.29 to 22.54 | 0.43 | 0.03 | 0.377 | O 83% |
| 145 | 22.50 to 22.70 | 0.48 | 0.04 | 0.373 | O 84% |
| 146 | 22.57 to 22.90 | 0.44 | 0.04 | 0.368 | O 83% |
| 147 | 22.90 to 23.31 | 0.49 | 0.01 | 0.357 | O 83% |
| 148 | 23.28 to 23.48 | 0.45 | 0.07 | 0.348 | O 84% |
| 149 | 23.48 to 23.61 | 0.37 | 0.04 | 0.344 | O 83% |
| 150 | 23.50 to 23.88 | 0.40 | 0.06 | 0.340 | O 84% |
| 151 | 23.77 to 24.03 | 0.41 | 0.09 | 0.334 | O 85% |
| 152 | 23.97 to 24.18 | 0.40 | 0.08 | 0.330 | O 85% |
| 153 | 24.17 to 24.66 | 0.39 | 0.03 | 0.320 | O 85% |
| 154 | 24.69 to 24.81 | 0.22 | 0.03 | 0.310 | O 88% |
| 155 | 24.85 to 25.00 | 0.08 | 0.04 | 0.306 | O 87% |
| 156 | 25.21 to 25.35 | 0.18 | 0.01 | 0.298 | O 87% |
| 157 | 25.40 to 25.49 | 0.21 | 0.02 | 0.293 | O 88% |
| 158 | 25.51 to 25.62 | 0.20 | 0.02 | 0.289 | O 87% |
| 159 | 25.78 to 25.95 | 0.27 | 0.02 | 0.282 | O 86% |
| 160 | 25.93 to 26.04 | 0.26 | 0.01 | 0.279 | O 86% |
| 161 | 26.05 to 26.17 | 0.27 | 0.01 | 0.276 | O 86% |
| 162 | 26.19 to 26.51 | 0.30 | 0.01 | 0.271 | O 86% |
| 163 | 26.58 to 26.88 | 0.30 | 0.02 | 0.262 | O 86% |
| 164 | 26.86 to 27.12 | 0.28 | 0.02 | 0.257 | O 85% |
| 165 | 27.31 to 27.56 | 0.21 | 0.07 | 0.245 | O 87% |
| 166 | 27.51 to 27.78 | 0.04 | 0.08 | 0.242 | O 86% |
| 167 | 28.07 to 28.30 | 0.05 | 0.01 | 0.230 | O 88% |
| 168 | 28.42 to 28.72 | 0.09 | 0.00 | 0.220 | O 87% |

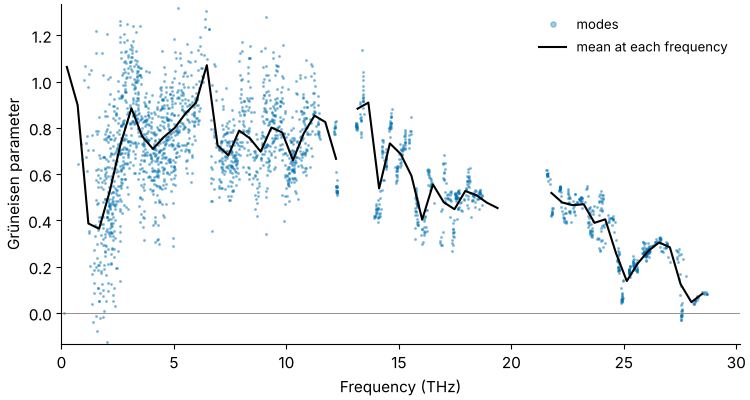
The volume Grüneisen parameters of 2,500 modes of S4 picked at random from the mesh, of which 25 lie outside the plot. A positive one softens as the crystal swells. Modes with a negative one hold 1.3% of the heat capacity at 300 K.

#### Expansion to first order

Warming at a fixed cell builds up a thermal pressure, positive in compression, whose slope with temperature is Σ c·γᵢ/V over the modes, where c is a mode's heat capacity. Letting the cell yield turns that into α = S·Σ c·γ/V. At 300 K, Cv = 2.2989 k per atom and V = 13.561 Å³ per atom, so Cv/V = 2.3405 MPa/K.

| Direction | γ, weighted by heat capacity | Thermal pressure's slope (MPa/K) | α (10⁻⁶/K) |
| --- | --- | --- | --- |
| xx | 0.592 | 1.385 | 19.63 |
| yy | 0.824 | 1.929 | 8.59 |
| zz | 0.641 | 1.499 | 6.12 |
| yz | 0.135 | 0.316 | 8.91 |
| xz | −0.063 | −0.147 | −8.49 |
| xy | 0.028 | 0.064 | 3.10 |

The first three add up to a volume coefficient of 34.3×10⁻⁶/K, and the shears are engineering strains. The tensor's principal values are 1.7, 11.8, 20.9×10⁻⁶/K. Zero-point motion alone swells the static cell by 0.73% in volume. The heat capacity at constant pressure adds T·V·α·C·α, which is 0.0169 k per atom at 300 K.

| T (K) | γ = αBV/Cv | α along a (10⁻⁶/K) | along b | along c | α volume | Volume over the static one (%) | Cp (J/(K mol of atoms)) |
| --- | --- | --- | --- | --- | --- | --- | --- |
| 30 | 0.625 | 2.98 | 0.65 | 0.00 | 3.72 | 0.729 | 2.099 |
| 40 | 0.667 | 5.18 | 1.18 | 0.03 | 6.51 | 0.734 | 3.443 |
| 50 | 0.694 | 7.35 | 1.67 | 0.11 | 9.29 | 0.742 | 4.721 |
| 75 | 0.722 | 11.75 | 2.76 | 0.63 | 15.35 | 0.773 | 7.500 |
| 100 | 0.722 | 14.65 | 3.72 | 1.41 | 20.02 | 0.818 | 9.786 |
| 125 | 0.713 | 16.49 | 4.60 | 2.23 | 23.59 | 0.872 | 11.688 |
| 150 | 0.700 | 17.66 | 5.41 | 3.00 | 26.33 | 0.935 | 13.293 |
| 200 | 0.674 | 18.87 | 6.74 | 4.27 | 30.17 | 1.077 | 15.850 |
| 250 | 0.651 | 19.39 | 7.73 | 5.23 | 32.65 | 1.234 | 17.780 |
| 300 | 0.633 | 19.63 | 8.47 | 5.94 | 34.34 | 1.402 | 19.254 |
| 350 | 0.619 | 19.74 | 9.01 | 6.46 | 35.52 | 1.577 | 20.385 |
| 400 | 0.609 | 19.80 | 9.41 | 6.86 | 36.38 | 1.757 | 21.261 |
| 450 | 0.601 | 19.82 | 9.72 | 7.15 | 37.02 | 1.940 | 21.948 |
| 500 | 0.595 | 19.84 | 9.96 | 7.38 | 37.50 | 2.127 | 22.493 |
| 600 | 0.587 | 19.85 | 10.30 | 7.71 | 38.18 | 2.506 | 23.291 |
| 700 | 0.581 | 19.85 | 10.52 | 7.92 | 38.61 | 2.890 | 23.839 |
| 800 | 0.577 | 19.85 | 10.67 | 8.06 | 38.90 | 3.277 | 24.236 |
| 900 | 0.575 | 19.84 | 10.77 | 8.16 | 39.10 | 3.667 | 24.538 |
| 1000 | 0.573 | 19.84 | 10.85 | 8.23 | 39.25 | 4.059 | 24.778 |

Under 30 K the mesh is too coarse for the few modes that count.

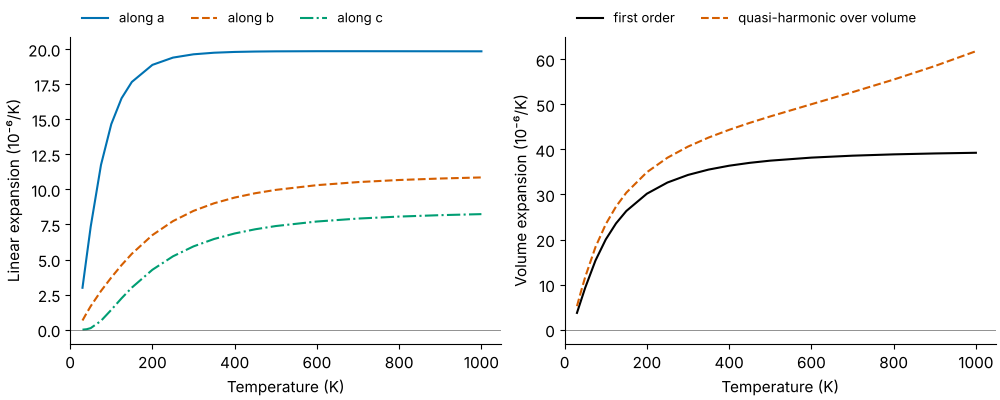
The coefficients of thermal expansion of S4, along the conventional cell's axes to first order (left) and of its volume (right). The quasi-harmonic curve ends where its least free energy leaves the volumes in the fit, or at 1,000 K.

#### The quasi-harmonic approximation over volume

At each of these volumes the cell's shape and the atoms were relaxed in the static potential, and the phonons were calculated again. Energies are in meV per atom, the static one being measured from the static minimum.

| Change (%) | Volume (Å³/atom) | Static energy | Static pressure (GPa) | Lowest mode (THz) | Mean (THz) | Phonons' free energy at 0 K | 300 K | 600 K | 900 K | In the fit |
| --- | --- | --- | --- | --- | --- | --- | --- | --- | --- | --- |
| −3.5 | 13.087 | 2.42 | 1.702 | 0.06i | 10.693 | 66.34 | 30.98 | −65.24 | −198.07 | yes |
| −2.0 | 13.290 | 0.77 | 0.926 | 0.05i | 10.624 | 65.91 | 30.17 | −66.67 | −200.16 | yes |
| −1.0 | 13.426 | 0.19 | 0.447 | 0.08i | 10.580 | 65.63 | 29.68 | −67.54 | −201.42 | yes |
| 0.0 | 13.561 | 0.00 | 0.000 | 0.08i | 10.536 | 65.36 | 29.16 | −68.46 | −202.76 | yes |
| 1.0 | 13.697 | 0.18 | −0.416 | 0.07i | 10.493 | 65.10 | 28.64 | −69.39 | −204.13 | yes |
| 2.0 | 13.832 | 0.69 | −0.797 | 0.12i | 10.448 | 64.82 | 27.99 | −70.59 | −205.89 | yes |
| 3.5 | 14.036 | 2.04 | −1.316 | 0.12i | 10.395 | 64.49 | 27.30 | −71.84 | −207.73 | yes |
| 5.0 | 14.239 | 4.01 | −1.773 | 0.15i | 10.337 | 64.13 | 26.50 | −73.31 | −209.89 | yes |
| 7.0 | 14.510 | 7.46 | −2.292 | 0.15i | 10.267 | 63.69 | 25.44 | −75.28 | −212.80 | yes |
| 9.5 | 14.849 | 12.89 | −2.812 | 0.17i | 10.191 | 63.22 | 24.23 | −77.53 | −216.13 | yes |

Modes that are imaginary or under 0.1 THz are left out of the sums, and take their entropy with them. So the fit uses the longest run of volumes round the static one in which a real lowest mode keeps a third of its frequency, the share that is left out changes by under 0.05%, the cell relaxed, and the results lie on smooth curves.

The static energy is fitted by a third-order Birch–Murnaghan curve, which gives the calculated pressures within 0.03 GPa, and the phonons' free energy by a parabola, which misses it at 300 K by at most 0.075 meV per atom. Their sum F is least at the equilibrium volume. There B = V·∂²F/∂V², α = (∂s/∂V)/B with s the entropy, and Cp = Cv + T·V·B·α².

| T (K) | Volume (Å³/atom) | B (GPa) | α volume (10⁻⁶/K) | The same to first order | Cp (J/(K mol of atoms)) |
| --- | --- | --- | --- | --- | --- |
| 0 | 13.6595 | 41.8 | 0.0 | 0.0 | 0.000 |
| 50 | 13.6626 | 41.7 | 11.7 | 9.3 | 4.765 |
| 75 | 13.6679 | 41.5 | 18.3 | 15.3 | 7.550 |
| 100 | 13.6749 | 41.2 | 23.4 | 20.0 | 9.839 |
| 125 | 13.6837 | 41.0 | 27.3 | 23.6 | 11.743 |
| 150 | 13.6934 | 40.7 | 30.4 | 26.3 | 13.348 |
| 200 | 13.7159 | 40.1 | 34.9 | 30.2 | 15.908 |
| 250 | 13.7410 | 39.5 | 38.2 | 32.7 | 17.841 |
| 300 | 13.7683 | 38.9 | 40.6 | 34.3 | 19.318 |
| 350 | 13.7970 | 38.2 | 42.6 | 35.5 | 20.454 |
| 400 | 13.8270 | 37.6 | 44.3 | 36.4 | 21.336 |
| 450 | 13.8583 | 36.9 | 45.9 | 37.0 | 22.030 |
| 500 | 13.8904 | 36.2 | 47.3 | 37.5 | 22.585 |
| 600 | 13.9583 | 34.8 | 50.0 | 38.2 | 23.411 |
| 700 | 14.0301 | 33.4 | 52.7 | 38.6 | 23.997 |
| 800 | 14.1064 | 32.0 | 55.5 | 38.9 | 24.444 |
| 900 | 14.1870 | 30.6 | 58.5 | 39.1 | 24.811 |
| 1000 | 14.2726 | 29.1 | 61.8 | 39.3 | 25.131 |

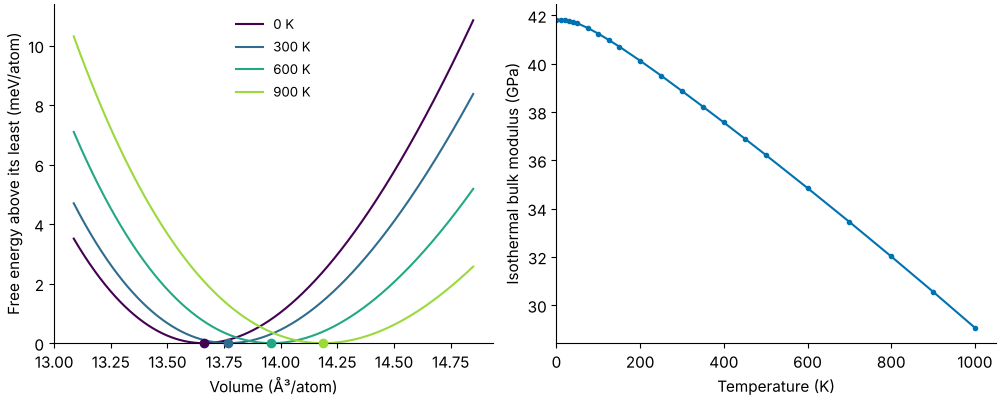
The fitted quasi-harmonic free energy of S4 against volume, each curve measured from its own lowest value, with a dot on each minimum that lies inside the range (left). The bulk modulus is the curvature at the minimum (right).

#### Error bars

The first-order calculation was repeated with a supercell of 1232 atoms, a mesh of 6×4×4 and strains of ±1.0%. Its lowest mode is 0.30 THz. At 300 K the two runs give the following.

| Run | α along a (10⁻⁶/K) | along b | along c | α volume | γ = αBV/Cv | Static B (GPa) | Cp (J/(K mol of atoms)) | Entropy (J/(K mol of atoms)) |
| --- | --- | --- | --- | --- | --- | --- | --- | --- |
| Main | 19.63 | 8.47 | 5.94 | 34.34 | 0.63 | 43.16 | 19.25 | 23.40 |
| Repeated | 23.09 | 8.17 | 5.26 | 36.74 | 0.68 | 43.18 | 19.27 | 23.41 |

The fit over volume was repeated without an outer volume.

| Fit | B (GPa) | α volume (10⁻⁶/K) |
| --- | --- | --- |
| All volumes | 38.87 | 40.63 |
| Without the smallest | 39.17 | 40.64 |
| Without the largest | 38.56 | 41.12 |

| Value | Source | Arithmetic | Change |
| --- | --- | --- | --- |
| Volume expansion, first order (10⁻⁶/K) | supercell, mesh and strain | 36.74 − 34.34 | 2.40 |
| Volume expansion, first order (10⁻⁶/K) | the two theories | 40.63 − 34.34 | 6.29 |
| Volume expansion, quasi-harmonic over volume (10⁻⁶/K) | the two theories | 34.34 − 40.63 | −6.29 |
| Volume expansion, quasi-harmonic over volume (10⁻⁶/K) | the fit's range | 41.12 − 40.63 | 0.49 |
| Grüneisen parameter, αBV/Cv | supercell, mesh and strain | 0.68 − 0.63 | 0.05 |
| Grüneisen parameter, αBV/Cv | the two theories | 6.29 × 0.0184, which is BV/Cv in 10⁶ K | 0.12 |
| Cp (J/(K mol of atoms)) | supercell, mesh and strain | 19.27 − 19.25 | 0.02 |
| Cp (J/(K mol of atoms)) | the expansion's bar | 2 × 6.73/34.34 × 0.14, which is Cp − Cv | 0.05 |
| Vibrational entropy (J/(K mol of atoms)) | supercell, mesh and strain | 23.41 − 23.40 | 0.01 |
| Static bulk modulus (GPa) | supercell, mesh and strain | 43.18 − 43.16 | 0.02 |
| Bulk modulus, quasi-harmonic over volume (GPa) | the fit's range | 38.56 − 38.87 | −0.31 |

A value's bar is the root of the sum of the squares of its changes, and at least one in the last place that is printed.

### The polymorph's values

| At 300 K | Value | Error bar | The bar covers |
| --- | --- | --- | --- |
| Volume expansion, first order (10⁻⁶/K) | 34.3 | ±6.7 | supercell, mesh and strain; the two theories |
| Volume expansion, quasi-harmonic over volume (10⁻⁶/K) | 40.6 | ±6.3 | the two theories; the fit's range |
| Grüneisen parameter, αBV/Cv | 0.63 | ±0.13 | supercell, mesh and strain; the two theories |
| Cp (J/(K mol of atoms)) | 19.25 | ±0.05 | supercell, mesh and strain; the expansion's bar |
| Vibrational entropy (J/(K mol of atoms)) | 23.40 | ±0.01 | supercell, mesh and strain |
| Static bulk modulus (GPa) | 43.2 | ±0.1 | supercell, mesh and strain |
| Bulk modulus, quasi-harmonic over volume (GPa) | 38.9 | ±0.3 | the fit's range |
| Cp (J/(g K)) | 0.522 | ±0.001 | supercell, mesh and strain; the expansion's bar |
| Debye temperature of the hot limit, from the mean square frequency (K) | 813 | not calculated | nothing |

The linear expansion of S4 at 300 K, to first order and in 10⁻⁶/K, is:

| Run | Along a | Along b | Along c | Least principal value | Middle | Greatest |
| --- | --- | --- | --- | --- | --- | --- |
| Main | 19.6 | 8.5 | 5.9 | 1.7 | 11.8 | 20.9 |
| Repeated with other settings | 23.1 | 8.2 | 5.3 | 1.5 | 11.3 | 23.9 |

As a test, six supercells were drawn from the harmonic phonons' own distribution of displacements, with zero-point motion. This is the rms force that the harmonic constants miss in them, as a share of the whole, at the first of 100, 300 and 600 K where it passes 40%. The test's supercell is smaller than the phonons', and has harmonic constants of its own. A large share need not shift an element's mean frequency much.

| T (K) | All atoms of S4 | O | Mg | Cu | Se |
| --- | --- | --- | --- | --- | --- |
| 600 | 36% | 37% | 43% | 41% | 34% |

No bar covers anharmonicity beyond the quasi-harmonic level or the functional's error. With the force constants interpolated between the supercell's own wave vectors, S4 has imaginary modes down to 0.23i THz, which are left out of any sum that meets them. At q = (0, −1/8, −1/8) in the conventional cell's reciprocal axes, interpolation gives 0.23i THz, and a supercell that holds that wave vector gives 0.35 THz. So that mode is an artefact of the interpolation. For Mg in S4 43% of the rms force isn't harmonic at 600 K, so that element's motion is rough from there. No separate long-range electric term is added to the phonons, so the splitting of longitudinal from transverse optical modes is missing at Γ and rough near it. Values above room temperature assume that the phase survives.

## Thermal conductivity of the lattice of polymorph S4

The phonons here are calculated in the learned interatomic potential that was used for the structure search.

Phonons carry heat in two ways. Each mode travels as a particle until it is scattered, which gives κ = Σ c·v·v·τ/V from its heat capacity c, group velocity v and lifetime τ. Where branches lie closer together than their widths, heat also passes between them like a wave. That second part, the coherence, comes from the terms of the Green–Kubo formula that join two different branches at one wave vector, each weighted by a Lorentzian of their difference in frequency with the sum of their widths. It is negligible in simple crystals, but its share grows with temperature, and it can dominate in large or soft cells. Both need the modes' widths, and so the cubic part of the energy.

### Polymorph S4

The structure (56 atoms in the primitive cell) is at rest in the potential, and its harmonic constants come from a supercell of 3192 atoms.

#### How anharmonic it is

Six supercells were drawn at each temperature from the harmonic phonons' own distribution of displacements, with zero-point motion and without modes under 0.3 THz. The measure is the rms of the force that the harmonic constants miss, over the rms of the whole force. The test's supercell is smaller than the phonons', and has harmonic constants of its own. Perturbation theory is taken here to be rough where that passes 0.4.

| T (K) | All atoms | O | Mg | Cu | Se |
| --- | --- | --- | --- | --- | --- |
| 100 | 0.190 | 0.189 | 0.212 | 0.193 | 0.189 |
| 300 | 0.249 | 0.256 | 0.284 | 0.268 | 0.235 |
| 600 | 0.363 | 0.373 | 0.431 | 0.412 | 0.335 |

#### Third-order force constants

Each atom of the primitive cell was moved by ±0.03 Å along each axis, together with each atom within 5.35 Å of it, in a supercell of 224 atoms. That took 97,848 supercells. From the force F on a third atom, Φ = −[F(+,+) − F(+,−) − F(−,+) + F(−,−)]/(4h²), where h is the step. The constants were kept for the 63,104 ordered sets of three atoms, the first in the primitive cell, that all lie within that range of one another. They should not depend on the order of the three, and averaging over the orders changed them by 0.40%. They should also sum to zero over any one atom, since moving the whole crystal costs nothing. The cut-off breaks that rule slightly, and restoring it changed them by 0.53%.

#### Widths

A mode decays into two others, or merges with one, at a rate given by the golden rule, and its width is that rate over 2π. The sum runs over a mesh of 72 wave vectors, of which 38 are distinct, with tetrahedra for the conservation of energy. Natural isotopes add a width that doesn't depend on temperature. Widths here are full widths in THz, and a lifetime is τ = 1/(2π × width). These are the optical modes at Γ. The rule fails for a mode that is wider than its frequency, and overstates the isotopes' width in a flat branch. No separate long-range electric term is added to the phonons, so the splitting of longitudinal from transverse optical modes is missing at Γ and rough near it.

| Mode | THz | Width at 100 K | 300 K | 600 K | From isotopes | Lifetime at 300 K (ps) |
| --- | --- | --- | --- | --- | --- | --- |
| 4 | 1.22 | 0.0146 | 0.0538 | 0.1106 | 0.0001 | 2.95 |
| 5 | 1.50 | 0.0125 | 0.0470 | 0.0970 | 0.0003 | 3.36 |
| 6 | 1.52 | 0.0093 | 0.0370 | 0.0769 | 0.0002 | 4.28 |
| 7 | 1.62 | 0.0101 | 0.0402 | 0.0836 | 0.0001 | 3.95 |
| 8 | 1.86 | 0.0103 | 0.0406 | 0.0845 | 0.0004 | 3.88 |
| 9 | 1.90 | 0.0100 | 0.0384 | 0.0794 | 0.0007 | 4.07 |
| 10 | 1.92 | 0.0112 | 0.0422 | 0.0868 | 0.0005 | 3.73 |
| 11 | 2.05 | 0.0115 | 0.0466 | 0.0974 | 0.0006 | 3.37 |
| 12 | 2.09 | 0.0113 | 0.0426 | 0.0879 | 0.0009 | 3.66 |
| 13 | 2.13 | 0.0090 | 0.0351 | 0.0726 | 0.0011 | 4.41 |
| 14 | 2.23 | 0.0099 | 0.0395 | 0.0821 | 0.0006 | 3.98 |
| 15 | 2.26 | 0.0089 | 0.0365 | 0.0761 | 0.0005 | 4.31 |
| 16 | 2.31 | 0.0128 | 0.0498 | 0.1034 | 0.0006 | 3.16 |
| 17 | 2.32 | 0.0093 | 0.0371 | 0.0773 | 0.0006 | 4.23 |
| 18 | 2.37 | 0.0091 | 0.0356 | 0.0739 | 0.0005 | 4.41 |
| 19 | 2.44 | 0.0111 | 0.0433 | 0.0897 | 0.0011 | 3.59 |
| 20 | 2.52 | 0.0098 | 0.0390 | 0.0812 | 0.0008 | 4.00 |
| 21 | 2.55 | 0.0126 | 0.0472 | 0.0979 | 0.0005 | 3.33 |
| 22 | 2.58 | 0.0135 | 0.0527 | 0.1098 | 0.0007 | 2.98 |
| 23 | 2.64 | 0.0109 | 0.0442 | 0.0923 | 0.0006 | 3.56 |
| 24 | 2.68 | 0.0132 | 0.0514 | 0.1064 | 0.0007 | 3.06 |
| 25 | 2.82 | 0.0120 | 0.0471 | 0.0979 | 0.0013 | 3.29 |
| 26 | 2.86 | 0.0130 | 0.0507 | 0.1056 | 0.0013 | 3.06 |
| 27 | 2.87 | 0.0108 | 0.0415 | 0.0864 | 0.0018 | 3.68 |
| 28 | 2.98 | 0.0132 | 0.0504 | 0.1043 | 0.0013 | 3.08 |
| 29 | 3.00 | 0.0149 | 0.0567 | 0.1173 | 0.0013 | 2.75 |
| 30 | 3.02 | 0.0148 | 0.0560 | 0.1159 | 0.0010 | 2.79 |
| 31 | 3.12 | 0.0221 | 0.0843 | 0.1750 | 0.0016 | 1.85 |
| 32 | 3.26 | 0.0216 | 0.0778 | 0.1599 | 0.0006 | 2.03 |
| 33 | 3.34 | 0.0187 | 0.0668 | 0.1375 | 0.0011 | 2.34 |
| 34 | 3.36 | 0.0217 | 0.0781 | 0.1612 | 0.0016 | 2.00 |
| 35 | 3.46 | 0.0185 | 0.0681 | 0.1411 | 0.0007 | 2.31 |
| 36 | 3.50 | 0.0308 | 0.1163 | 0.2405 | 0.0019 | 1.35 |
| 37 | 3.55 | 0.0227 | 0.0819 | 0.1683 | 0.0009 | 1.92 |
| 38 | 3.64 | 0.0204 | 0.0697 | 0.1430 | 0.0138 | 1.91 |
| 39 | 3.68 | 0.0279 | 0.0984 | 0.2024 | 0.0025 | 1.58 |
| 40 | 3.79 | 0.0296 | 0.1091 | 0.2255 | 0.0009 | 1.45 |
| 41 | 3.86 | 0.0258 | 0.0926 | 0.1920 | 0.0005 | 1.71 |
| 42 | 3.92 | 0.0329 | 0.1171 | 0.2414 | 0.0008 | 1.35 |
| 43 | 4.01 | 0.0326 | 0.1201 | 0.2486 | 0.0003 | 1.32 |
| 44 | 4.02 | 0.0339 | 0.1185 | 0.2430 | 0.0005 | 1.34 |
| 45 | 4.13 | 0.0308 | 0.1090 | 0.2241 | 0.0004 | 1.45 |
| 46 | 4.18 | 0.0282 | 0.0988 | 0.2040 | 0.0006 | 1.60 |
| 47 | 4.36 | 0.0359 | 0.1301 | 0.2696 | 0.0009 | 1.21 |
| 48 | 4.38 | 0.0378 | 0.1346 | 0.2770 | 0.0024 | 1.16 |
| 49 | 4.54 | 0.0495 | 0.1701 | 0.3489 | 0.0016 | 0.927 |
| 50 | 4.57 | 0.0328 | 0.1173 | 0.2427 | 0.0016 | 1.34 |
| 51 | 4.63 | 0.0319 | 0.1180 | 0.2453 | 0.0031 | 1.31 |
| 52 | 4.75 | 0.0418 | 0.1485 | 0.3070 | 0.0011 | 1.06 |
| 53 | 4.82 | 0.0338 | 0.1236 | 0.2568 | 0.0008 | 1.28 |
| 54 | 4.86 | 0.0354 | 0.1239 | 0.2556 | 0.0018 | 1.27 |
| 55 | 4.90 | 0.0351 | 0.1244 | 0.2574 | 0.0013 | 1.27 |
| 56 | 5.09 | 0.0405 | 0.1454 | 0.3004 | 0.0014 | 1.08 |
| 57 | 5.13 | 0.0419 | 0.1486 | 0.3078 | 0.0028 | 1.05 |
| 58 | 5.20 | 0.0430 | 0.1461 | 0.3013 | 0.0015 | 1.08 |
| 59 | 5.28 | 0.0361 | 0.1254 | 0.2591 | 0.0020 | 1.25 |
| 60 | 5.35 | 0.0558 | 0.1823 | 0.3723 | 0.0038 | 0.856 |
| 61 | 5.39 | 0.0571 | 0.1894 | 0.3883 | 0.0001 | 0.840 |
| 62 | 5.56 | 0.0384 | 0.1322 | 0.2725 | 0.0018 | 1.19 |
| 63 | 5.66 | 0.0504 | 0.1769 | 0.3670 | 0.0011 | 0.895 |
| 64 | 5.86 | 0.0530 | 0.1800 | 0.3712 | 0.0006 | 0.881 |
| 65 | 5.95 | 0.0716 | 0.2327 | 0.4759 | 0.0019 | 0.678 |
| 66 | 6.00 | 0.0769 | 0.2526 | 0.5181 | 0.0040 | 0.620 |
| 67 | 6.16 | 0.0892 | 0.2885 | 0.5922 | 0.0044 | 0.544 |
| 68 | 6.29 | 0.0697 | 0.2313 | 0.4759 | 0.0017 | 0.683 |
| 69 | 6.52 | 0.0739 | 0.2531 | 0.5244 | 0.0222 | 0.578 |
| 70 | 6.66 | 0.0702 | 0.2345 | 0.4855 | 0.0036 | 0.668 |
| 71 | 6.76 | 0.0908 | 0.2989 | 0.6160 | 0.0032 | 0.527 |
| 72 | 7.04 | 0.0713 | 0.2428 | 0.5053 | 0.0033 | 0.647 |
| 73 | 7.14 | 0.0656 | 0.2188 | 0.4582 | 0.0056 | 0.709 |
| 74 | 7.27 | 0.0887 | 0.2914 | 0.6009 | 0.0054 | 0.536 |
| 75 | 7.36 | 0.0974 | 0.3346 | 0.6935 | 0.0169 | 0.453 |
| 76 | 7.52 | 0.0807 | 0.2454 | 0.5003 | 0.0026 | 0.642 |
| 77 | 7.59 | 0.0719 | 0.2470 | 0.5200 | 0.0073 | 0.626 |
| 78 | 7.62 | 0.0753 | 0.2512 | 0.5257 | 0.0013 | 0.630 |
| 79 | 7.78 | 0.0946 | 0.3117 | 0.6475 | 0.0203 | 0.479 |
| 80 | 7.95 | 0.0678 | 0.2305 | 0.4855 | 0.0047 | 0.677 |
| 81 | 8.05 | 0.0699 | 0.2325 | 0.4841 | 0.0171 | 0.638 |
| 82 | 8.19 | 0.0733 | 0.2255 | 0.4647 | 0.0000 | 0.706 |
| 83 | 8.31 | 0.0723 | 0.2568 | 0.5513 | 0.0114 | 0.593 |
| 84 | 8.33 | 0.0824 | 0.2609 | 0.5448 | 0.0121 | 0.583 |
| 85 | 8.55 | 0.0912 | 0.2934 | 0.6151 | 0.0003 | 0.542 |
| 86 | 8.59 | 0.0688 | 0.2221 | 0.4627 | 0.0088 | 0.689 |
| 87 | 8.71 | 0.0648 | 0.2131 | 0.4428 | 0.0020 | 0.740 |
| 88 | 8.87 | 0.0711 | 0.2322 | 0.4837 | 0.0100 | 0.657 |
| 89 | 8.89 | 0.1015 | 0.3138 | 0.6494 | 0.0068 | 0.496 |
| 90 | 9.02 | 0.0759 | 0.2439 | 0.5073 | 0.0039 | 0.642 |
| 91 | 9.21 | 0.0950 | 0.2974 | 0.6146 | 0.0089 | 0.520 |
| 92 | 9.31 | 0.0691 | 0.2261 | 0.4711 | 0.0028 | 0.695 |
| 93 | 9.35 | 0.1038 | 0.3218 | 0.6597 | 0.0028 | 0.490 |
| 94 | 9.45 | 0.0933 | 0.3057 | 0.6497 | 0.0039 | 0.514 |
| 95 | 9.52 | 0.0947 | 0.2964 | 0.6098 | 0.0089 | 0.521 |
| 96 | 9.57 | 0.0775 | 0.2489 | 0.5156 | 0.0102 | 0.614 |
| 97 | 9.72 | 0.1074 | 0.3274 | 0.6709 | 0.0097 | 0.472 |
| 98 | 9.89 | 0.1147 | 0.3336 | 0.6829 | 0.0147 | 0.457 |
| 99 | 9.95 | 0.1074 | 0.3224 | 0.6625 | 0.0102 | 0.479 |
| 100 | 10.01 | 0.0772 | 0.2466 | 0.5156 | 0.0076 | 0.626 |
| 101 | 10.12 | 0.0767 | 0.2411 | 0.5050 | 0.0052 | 0.646 |
| 102 | 10.16 | 0.0798 | 0.2439 | 0.5067 | 0.0081 | 0.631 |
| 103 | 10.29 | 0.0611 | 0.1991 | 0.4168 | 0.0027 | 0.789 |
| 104 | 10.35 | 0.0926 | 0.2766 | 0.5701 | 0.0140 | 0.548 |
| 105 | 10.42 | 0.0722 | 0.2192 | 0.4518 | 0.0154 | 0.678 |
| 106 | 10.70 | 0.1141 | 0.3245 | 0.6628 | 0.0139 | 0.470 |
| 107 | 10.78 | 0.0978 | 0.2716 | 0.5498 | 0.0204 | 0.545 |
| 108 | 10.84 | 0.1162 | 0.3278 | 0.6699 | 0.0212 | 0.456 |
| 109 | 10.90 | 0.0748 | 0.2190 | 0.4463 | 0.0048 | 0.711 |
| 110 | 11.00 | 0.1287 | 0.3700 | 0.7600 | 0.0025 | 0.427 |
| 111 | 11.23 | 0.1243 | 0.3549 | 0.7178 | 0.0275 | 0.416 |
| 112 | 11.51 | 0.1436 | 0.3967 | 0.7998 | 0.0170 | 0.385 |
| 113 | 12.12 | 0.1232 | 0.4200 | 0.8844 | 0.0642 | 0.329 |
| 114 | 12.17 | 0.0967 | 0.2306 | 0.4545 | 0.0021 | 0.684 |
| 115 | 13.09 | 0.1856 | 0.4193 | 0.8204 | 0.2009 | 0.257 |
| 116 | 13.26 | 0.1294 | 0.3306 | 0.6720 | 0.0000 | 0.481 |
| 117 | 13.40 | 0.1663 | 0.4131 | 0.8263 | 0.0469 | 0.346 |
| 118 | 13.94 | 0.1281 | 0.3204 | 0.6476 | 0.0125 | 0.478 |
| 119 | 14.14 | 0.1453 | 0.3808 | 0.7844 | 0.0084 | 0.409 |
| 120 | 14.28 | 0.1866 | 0.4802 | 0.9735 | 0.0195 | 0.319 |
| 121 | 14.43 | 0.1726 | 0.4127 | 0.8304 | 0.0447 | 0.348 |
| 122 | 14.54 | 0.2292 | 0.5434 | 1.0869 | 0.0000 | 0.293 |
| 123 | 14.90 | 0.1765 | 0.4363 | 0.8809 | 0.0256 | 0.345 |
| 124 | 15.19 | 0.2053 | 0.4995 | 1.0165 | 0.0000 | 0.319 |
| 125 | 15.26 | 0.1877 | 0.4841 | 1.0016 | 0.0309 | 0.309 |
| 126 | 15.48 | 0.2786 | 0.6103 | 1.1859 | 0.0267 | 0.250 |
| 127 | 15.78 | 0.2095 | 0.4815 | 0.9482 | 0.0287 | 0.312 |
| 128 | 15.86 | 0.1699 | 0.3871 | 0.7713 | 0.0062 | 0.405 |
| 129 | 16.02 | 0.1507 | 0.3582 | 0.7209 | 0.0076 | 0.435 |
| 130 | 16.22 | 0.1799 | 0.4005 | 0.7876 | 0.0032 | 0.394 |
| 131 | 16.85 | 0.0954 | 0.2047 | 0.4014 | 0.0327 | 0.670 |
| 132 | 17.01 | 0.1530 | 0.3193 | 0.6169 | 0.0076 | 0.487 |
| 133 | 17.10 | 0.1864 | 0.3842 | 0.7370 | 0.0000 | 0.414 |
| 134 | 17.34 | 0.1224 | 0.2421 | 0.4599 | 0.0001 | 0.657 |
| 135 | 17.49 | 0.2369 | 0.4580 | 0.8651 | 0.0019 | 0.346 |
| 136 | 17.58 | 0.2595 | 0.5074 | 0.9644 | 0.0049 | 0.311 |
| 137 | 17.82 | 0.2494 | 0.4651 | 0.8711 | 0.0000 | 0.342 |
| 138 | 18.08 | 0.3298 | 0.6069 | 1.1295 | 0.0129 | 0.257 |
| 139 | 18.43 | 0.2002 | 0.3893 | 0.7391 | 0.0049 | 0.404 |
| 140 | 18.85 | 0.1994 | 0.4245 | 0.8262 | 0.0035 | 0.372 |
| 141 | 21.59 | 0.1093 | 0.1888 | 0.3432 | 0.2811 | 0.339 |
| 142 | 21.79 | 0.0935 | 0.1669 | 0.3060 | 0.2485 | 0.383 |
| 143 | 22.21 | 0.1145 | 0.2025 | 0.3694 | 0.0328 | 0.677 |
| 144 | 22.28 | 0.1057 | 0.1942 | 0.3581 | 0.0000 | 0.820 |
| 145 | 22.54 | 0.1249 | 0.2171 | 0.3950 | 0.0745 | 0.546 |
| 146 | 22.75 | 0.2243 | 0.3583 | 0.6341 | 0.0106 | 0.431 |
| 147 | 22.88 | 0.2185 | 0.3569 | 0.6373 | 0.0000 | 0.446 |
| 148 | 23.31 | 0.2553 | 0.4129 | 0.7357 | 0.0327 | 0.357 |
| 149 | 23.48 | 0.2096 | 0.3323 | 0.5877 | 0.0000 | 0.479 |
| 150 | 23.50 | 0.3320 | 0.5200 | 0.9160 | 0.0244 | 0.292 |
| 151 | 23.82 | 0.2370 | 0.3958 | 0.7104 | 0.0083 | 0.394 |
| 152 | 24.07 | 0.2104 | 0.3472 | 0.6191 | 0.0677 | 0.384 |
| 153 | 24.25 | 0.2316 | 0.3803 | 0.6790 | 0.0248 | 0.393 |
| 154 | 24.68 | 0.3775 | 0.5466 | 0.9327 | 0.0000 | 0.291 |
| 155 | 24.85 | 0.1008 | 0.1765 | 0.3177 | 0.0003 | 0.900 |
| 156 | 25.23 | 0.1508 | 0.2616 | 0.4695 | 0.0988 | 0.442 |
| 157 | 25.40 | 0.2581 | 0.3681 | 0.6232 | 0.0000 | 0.432 |
| 158 | 25.51 | 0.1673 | 0.2746 | 0.4849 | 0.0000 | 0.580 |
| 159 | 25.87 | 0.1179 | 0.2052 | 0.3673 | 0.0626 | 0.594 |
| 160 | 26.01 | 0.0996 | 0.1807 | 0.3269 | 0.1380 | 0.499 |
| 161 | 26.07 | 0.0902 | 0.1600 | 0.2886 | 0.0009 | 0.989 |
| 162 | 26.17 | 0.1091 | 0.1814 | 0.3216 | 0.0016 | 0.870 |
| 163 | 26.60 | 0.1781 | 0.2463 | 0.4111 | 0.0895 | 0.474 |
| 164 | 26.87 | 0.0584 | 0.1085 | 0.1975 | 0.0350 | 1.11 |
| 165 | 27.46 | 0.0555 | 0.0996 | 0.1789 | 0.0551 | 1.03 |
| 166 | 27.51 | 0.0526 | 0.0859 | 0.1501 | 0.0556 | 1.12 |
| 167 | 28.26 | 0.0499 | 0.0901 | 0.1614 | 0.0426 | 1.20 |
| 168 | 28.42 | 0.0485 | 0.0908 | 0.1639 | 0.0102 | 1.58 |

Over the whole mesh at 300 K, with the branches numbered by frequency and the means weighted by heat capacity:

| Branch | Mean THz | Heat capacity (kJ/(m³ K)) | Mean speed (km/s) | Mean width (THz) | Particle conductivity (mW/(m K)) |
| --- | --- | --- | --- | --- | --- |
| 1 | 1.05 | 17.9 | 1.223 | 0.0219 | 140.1 |
| 2 | 1.17 | 17.9 | 1.321 | 0.0241 | 197.5 |
| 3 | 1.33 | 17.9 | 0.783 | 0.0327 | 33.6 |
| 4 | 1.48 | 18.1 | 0.806 | 0.0337 | 45.0 |
| 5 | 1.57 | 18.1 | 0.561 | 0.0333 | 14.4 |
| 6 | 1.66 | 18.1 | 0.507 | 0.0364 | 8.4 |
| 7 | 1.75 | 18.1 | 0.451 | 0.0370 | 11.1 |
| 8 | 1.83 | 18.1 | 0.359 | 0.0376 | 4.9 |
| 9 | 1.90 | 18.0 | 0.423 | 0.0396 | 5.7 |
| 10 | 1.96 | 18.0 | 0.328 | 0.0386 | 3.6 |
| 11 | 2.03 | 18.0 | 0.307 | 0.0399 | 2.9 |
| 12 | 2.08 | 18.0 | 0.291 | 0.0387 | 2.7 |
| 13 | 2.13 | 18.0 | 0.249 | 0.0388 | 2.0 |
| 14 | 2.19 | 18.0 | 0.269 | 0.0381 | 2.4 |
| 15 | 2.24 | 18.0 | 0.251 | 0.0388 | 2.3 |
| 16 | 2.30 | 18.0 | 0.278 | 0.0410 | 2.3 |
| 17 | 2.36 | 18.0 | 0.278 | 0.0409 | 2.2 |
| 18 | 2.42 | 18.0 | 0.306 | 0.0418 | 2.9 |
| 19 | 2.47 | 17.9 | 0.278 | 0.0445 | 2.1 |
| 20 | 2.53 | 17.9 | 0.349 | 0.0464 | 3.5 |
| 21 | 2.60 | 17.9 | 0.304 | 0.0477 | 2.3 |
| 22 | 2.65 | 17.9 | 0.290 | 0.0493 | 2.2 |
| 23 | 2.71 | 17.9 | 0.272 | 0.0506 | 1.9 |
| 24 | 2.77 | 17.9 | 0.252 | 0.0548 | 1.4 |
| 25 | 2.82 | 17.9 | 0.277 | 0.0562 | 1.6 |
| 26 | 2.87 | 17.9 | 0.285 | 0.0582 | 1.6 |
| 27 | 2.92 | 17.9 | 0.260 | 0.0596 | 1.5 |
| 28 | 2.97 | 17.8 | 0.220 | 0.0611 | 1.0 |
| 29 | 3.03 | 17.8 | 0.344 | 0.0598 | 2.5 |
| 30 | 3.10 | 17.8 | 0.350 | 0.0645 | 2.3 |
| 31 | 3.16 | 17.8 | 0.286 | 0.0651 | 1.7 |
| 32 | 3.22 | 17.8 | 0.291 | 0.0679 | 1.5 |
| 33 | 3.30 | 17.8 | 0.323 | 0.0702 | 1.7 |
| 34 | 3.36 | 17.7 | 0.297 | 0.0762 | 1.4 |
| 35 | 3.42 | 17.7 | 0.267 | 0.0828 | 1.0 |
| 36 | 3.50 | 17.7 | 0.316 | 0.0840 | 1.4 |
| 37 | 3.57 | 17.7 | 0.262 | 0.0848 | 1.0 |
| 38 | 3.64 | 17.7 | 0.204 | 0.0876 | 0.6 |
| 39 | 3.69 | 17.7 | 0.242 | 0.0965 | 0.8 |
| 40 | 3.76 | 17.6 | 0.259 | 0.1071 | 0.7 |
| 41 | 3.82 | 17.6 | 0.297 | 0.1020 | 1.1 |
| 42 | 3.90 | 17.6 | 0.228 | 0.1091 | 0.6 |
| 43 | 3.97 | 17.6 | 0.285 | 0.1144 | 0.9 |
| 44 | 4.06 | 17.6 | 0.296 | 0.1144 | 0.9 |
| 45 | 4.16 | 17.5 | 0.328 | 0.1156 | 1.1 |
| 46 | 4.24 | 17.5 | 0.359 | 0.1184 | 1.3 |
| 47 | 4.31 | 17.5 | 0.300 | 0.1228 | 0.8 |
| 48 | 4.38 | 17.5 | 0.264 | 0.1301 | 0.6 |
| 49 | 4.49 | 17.4 | 0.319 | 0.1326 | 0.9 |
| 50 | 4.55 | 17.4 | 0.313 | 0.1357 | 0.8 |
| 51 | 4.62 | 17.4 | 0.303 | 0.1316 | 0.8 |
| 52 | 4.69 | 17.3 | 0.334 | 0.1309 | 1.1 |
| 53 | 4.77 | 17.3 | 0.317 | 0.1342 | 0.9 |
| 54 | 4.84 | 17.3 | 0.265 | 0.1425 | 0.6 |
| 55 | 4.92 | 17.3 | 0.288 | 0.1452 | 0.7 |
| 56 | 5.01 | 17.2 | 0.317 | 0.1453 | 0.8 |
| 57 | 5.07 | 17.2 | 0.318 | 0.1514 | 0.7 |
| 58 | 5.16 | 17.2 | 0.299 | 0.1611 | 0.6 |
| 59 | 5.24 | 17.2 | 0.272 | 0.1547 | 0.5 |
| 60 | 5.34 | 17.1 | 0.298 | 0.1762 | 0.6 |
| 61 | 5.45 | 17.1 | 0.256 | 0.1745 | 0.4 |
| 62 | 5.57 | 17.0 | 0.302 | 0.1772 | 0.6 |
| 63 | 5.64 | 17.0 | 0.289 | 0.1837 | 0.5 |
| 64 | 5.77 | 16.9 | 0.349 | 0.2234 | 0.6 |
| 65 | 5.89 | 16.9 | 0.334 | 0.2253 | 0.5 |
| 66 | 6.00 | 16.8 | 0.396 | 0.2266 | 0.7 |
| 67 | 6.07 | 16.8 | 0.370 | 0.2191 | 0.7 |
| 68 | 6.26 | 16.7 | 0.442 | 0.2458 | 0.9 |
| 69 | 6.49 | 16.6 | 0.349 | 0.2812 | 0.5 |
| 70 | 6.70 | 16.5 | 0.298 | 0.2402 | 0.4 |
| 71 | 6.83 | 16.5 | 0.254 | 0.2523 | 0.3 |
| 72 | 7.05 | 16.4 | 0.333 | 0.2399 | 0.5 |
| 73 | 7.16 | 16.3 | 0.257 | 0.2619 | 0.3 |
| 74 | 7.27 | 16.3 | 0.351 | 0.2612 | 0.5 |
| 75 | 7.38 | 16.2 | 0.310 | 0.2747 | 0.4 |
| 76 | 7.47 | 16.2 | 0.346 | 0.2687 | 0.5 |
| 77 | 7.57 | 16.1 | 0.318 | 0.2600 | 0.4 |
| 78 | 7.67 | 16.1 | 0.375 | 0.2495 | 0.6 |
| 79 | 7.78 | 16.0 | 0.392 | 0.2507 | 0.7 |
| 80 | 7.93 | 15.9 | 0.284 | 0.2755 | 0.3 |
| 81 | 8.03 | 15.9 | 0.299 | 0.2848 | 0.3 |
| 82 | 8.11 | 15.8 | 0.305 | 0.2589 | 0.4 |
| 83 | 8.25 | 15.8 | 0.268 | 0.2497 | 0.3 |
| 84 | 8.34 | 15.7 | 0.276 | 0.2943 | 0.3 |
| 85 | 8.47 | 15.6 | 0.409 | 0.2703 | 0.7 |
| 86 | 8.62 | 15.6 | 0.297 | 0.2406 | 0.4 |
| 87 | 8.75 | 15.5 | 0.376 | 0.2531 | 0.6 |
| 88 | 8.86 | 15.4 | 0.447 | 0.2786 | 0.8 |
| 89 | 8.98 | 15.4 | 0.521 | 0.2986 | 0.9 |
| 90 | 9.09 | 15.3 | 0.353 | 0.2886 | 0.5 |
| 91 | 9.19 | 15.2 | 0.278 | 0.2695 | 0.3 |
| 92 | 9.29 | 15.2 | 0.366 | 0.2838 | 0.5 |
| 93 | 9.39 | 15.1 | 0.291 | 0.2995 | 0.3 |
| 94 | 9.50 | 15.1 | 0.375 | 0.3121 | 0.5 |
| 95 | 9.59 | 15.0 | 0.317 | 0.2972 | 0.4 |
| 96 | 9.70 | 14.9 | 0.398 | 0.2941 | 0.6 |
| 97 | 9.79 | 14.9 | 0.270 | 0.2988 | 0.3 |
| 98 | 9.90 | 14.8 | 0.290 | 0.3046 | 0.3 |
| 99 | 10.00 | 14.8 | 0.202 | 0.2808 | 0.2 |
| 100 | 10.08 | 14.7 | 0.271 | 0.2734 | 0.3 |
| 101 | 10.16 | 14.7 | 0.297 | 0.2801 | 0.3 |
| 102 | 10.24 | 14.6 | 0.326 | 0.2653 | 0.4 |
| 103 | 10.33 | 14.6 | 0.293 | 0.2635 | 0.3 |
| 104 | 10.43 | 14.5 | 0.336 | 0.2669 | 0.4 |
| 105 | 10.54 | 14.4 | 0.420 | 0.2655 | 0.7 |
| 106 | 10.66 | 14.3 | 0.332 | 0.2810 | 0.4 |
| 107 | 10.77 | 14.3 | 0.273 | 0.2992 | 0.2 |
| 108 | 10.86 | 14.2 | 0.263 | 0.3070 | 0.2 |
| 109 | 10.95 | 14.2 | 0.294 | 0.3093 | 0.3 |
| 110 | 11.11 | 14.1 | 0.397 | 0.3684 | 0.5 |
| 111 | 11.27 | 14.0 | 0.505 | 0.4508 | 0.8 |
| 112 | 11.44 | 13.9 | 0.363 | 0.3374 | 0.6 |
| 113 | 12.14 | 13.4 | 0.137 | 0.4249 | 0.0 |
| 114 | 12.23 | 13.3 | 0.105 | 0.2543 | 0.0 |
| 115 | 13.09 | 12.8 | 0.117 | 0.5504 | 0.0 |
| 116 | 13.30 | 12.6 | 0.093 | 0.4216 | 0.0 |
| 117 | 13.40 | 12.6 | 0.095 | 0.4335 | 0.0 |
| 118 | 13.96 | 12.2 | 0.235 | 0.3439 | 0.1 |
| 119 | 14.15 | 12.1 | 0.290 | 0.3680 | 0.2 |
| 120 | 14.28 | 12.0 | 0.149 | 0.4805 | 0.0 |
| 121 | 14.43 | 11.9 | 0.102 | 0.4518 | 0.0 |
| 122 | 14.62 | 11.7 | 0.174 | 0.4968 | 0.0 |
| 123 | 14.90 | 11.6 | 0.204 | 0.4793 | 0.1 |
| 124 | 15.08 | 11.4 | 0.297 | 0.5000 | 0.1 |
| 125 | 15.27 | 11.3 | 0.132 | 0.5125 | 0.0 |
| 126 | 15.49 | 11.2 | 0.165 | 0.6144 | 0.0 |
| 127 | 15.74 | 11.0 | 0.158 | 0.4856 | 0.0 |
| 128 | 15.81 | 10.9 | 0.177 | 0.4692 | 0.0 |
| 129 | 16.13 | 10.7 | 0.387 | 0.3702 | 0.3 |
| 130 | 16.39 | 10.6 | 0.493 | 0.4017 | 0.5 |
| 131 | 16.88 | 10.2 | 0.198 | 0.3089 | 0.1 |
| 132 | 17.01 | 10.1 | 0.197 | 0.4207 | 0.1 |
| 133 | 17.22 | 10.0 | 0.291 | 0.3226 | 0.2 |
| 134 | 17.40 | 9.9 | 0.171 | 0.3466 | 0.1 |
| 135 | 17.54 | 9.8 | 0.338 | 0.4556 | 0.2 |
| 136 | 17.68 | 9.7 | 0.362 | 0.4490 | 0.2 |
| 137 | 18.00 | 9.5 | 0.540 | 0.5302 | 0.5 |
| 138 | 18.19 | 9.4 | 0.486 | 0.5125 | 0.5 |
| 139 | 18.49 | 9.2 | 0.861 | 0.4605 | 1.4 |
| 140 | 18.72 | 9.0 | 1.033 | 0.4482 | 2.8 |
| 141 | 21.60 | 7.3 | 0.156 | 0.3706 | 0.1 |
| 142 | 21.81 | 7.2 | 0.190 | 0.3206 | 0.1 |
| 143 | 22.17 | 7.0 | 0.188 | 0.3640 | 0.1 |
| 144 | 22.41 | 6.9 | 0.341 | 0.2456 | 0.2 |
| 145 | 22.56 | 6.8 | 0.285 | 0.2982 | 0.1 |
| 146 | 22.71 | 6.7 | 0.545 | 0.3094 | 0.5 |
| 147 | 23.08 | 6.5 | 0.724 | 0.4070 | 0.7 |
| 148 | 23.38 | 6.3 | 0.186 | 0.4342 | 0.0 |
| 149 | 23.55 | 6.2 | 0.188 | 0.5860 | 0.0 |
| 150 | 23.69 | 6.2 | 0.599 | 0.4899 | 0.4 |
| 151 | 23.91 | 6.1 | 0.426 | 0.4019 | 0.2 |
| 152 | 24.05 | 6.0 | 0.299 | 0.3942 | 0.1 |
| 153 | 24.42 | 5.8 | 0.632 | 0.4084 | 0.4 |
| 154 | 24.77 | 5.6 | 0.194 | 0.5473 | 0.0 |
| 155 | 24.92 | 5.6 | 0.207 | 0.3795 | 0.1 |
| 156 | 25.25 | 5.4 | 0.180 | 0.3546 | 0.0 |
| 157 | 25.44 | 5.3 | 0.166 | 0.4735 | 0.0 |
| 158 | 25.57 | 5.3 | 0.181 | 0.3191 | 0.0 |
| 159 | 25.88 | 5.1 | 0.220 | 0.2361 | 0.1 |
| 160 | 25.99 | 5.1 | 0.177 | 0.2358 | 0.0 |
| 161 | 26.10 | 5.0 | 0.197 | 0.2372 | 0.1 |
| 162 | 26.32 | 4.9 | 0.469 | 0.1794 | 0.4 |
| 163 | 26.68 | 4.8 | 0.401 | 0.2360 | 0.4 |
| 164 | 26.91 | 4.7 | 0.291 | 0.2921 | 0.4 |
| 165 | 27.43 | 4.5 | 0.327 | 0.1579 | 0.2 |
| 166 | 27.58 | 4.4 | 0.273 | 0.2926 | 0.4 |
| 167 | 28.16 | 4.2 | 0.267 | 0.1639 | 0.1 |
| 168 | 28.61 | 4.0 | 0.393 | 0.1653 | 0.3 |

The heat capacity comes to 2.34 MJ/(m³ K), and the last column to 0.573 W/(m K). The mean mode moves at 0.33 km/s and has a width of 0.21 THz, against a mean spacing between branches of 28.72/168 = 0.17 THz. Weighted by the particle conductivity, the median speed is 1.90 km/s, the median lifetime 8.7 ps and the median mean free path 18 nm.

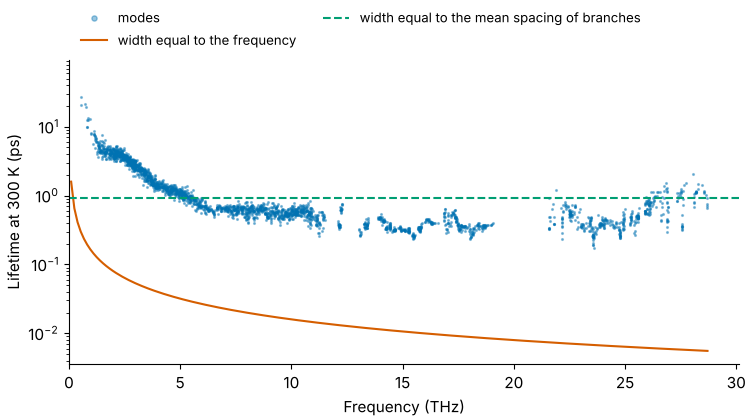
The lifetimes at 300 K of 2,500 modes of S4, picked at random from the mesh's distinct wave vectors. Modes below the dashed line overlap their neighbours, as do some above it where branches crowd. Below the solid line a mode would hardly oscillate, and none of those drawn lies there.

#### The conductivity

Conductivities are in W/(m K). x, y and z are the Cartesian axes in which the conventional cell's unit vectors are a = (−1.000, 0.000, 0.000), b = (−0.049, 0.999, 0.000), c = (0.004, 0.025, −1.000).

| T (K) | xx | yy | zz | yz | xz | xy | Mean as particles | Mean between branches | Mean in total | Width ÷ frequency, capped at 100%, mean by heat capacity |
| --- | --- | --- | --- | --- | --- | --- | --- | --- | --- | --- |
| 50 | 4.714 | 5.697 | 6.287 | 1.452 | 0.379 | 0.383 | 5.529 | 0.037 | 5.566 | 0.2% |
| 100 | 1.767 | 2.298 | 2.377 | 0.489 | 0.131 | 0.111 | 2.000 | 0.147 | 2.147 | 0.7% |
| 150 | 1.171 | 1.609 | 1.610 | 0.285 | 0.080 | 0.058 | 1.214 | 0.249 | 1.463 | 1.2% |
| 200 | 0.941 | 1.353 | 1.321 | 0.201 | 0.058 | 0.037 | 0.878 | 0.327 | 1.205 | 1.7% |
| 300 | 0.757 | 1.164 | 1.090 | 0.128 | 0.038 | 0.016 | 0.573 | 0.430 | 1.003 | 2.6% |
| 400 | 0.682 | 1.095 | 0.996 | 0.098 | 0.028 | 0.005 | 0.429 | 0.495 | 0.924 | 3.4% |
| 500 | 0.642 | 1.061 | 0.945 | 0.082 | 0.022 | −0.001 | 0.344 | 0.538 | 0.883 | 4.2% |
| 600 | 0.618 | 1.042 | 0.915 | 0.072 | 0.018 | −0.006 | 0.288 | 0.571 | 0.858 | 5.0% |
| 750 | 0.597 | 1.025 | 0.888 | 0.064 | 0.015 | −0.011 | 0.231 | 0.606 | 0.837 | 6.2% |
| 900 | 0.585 | 1.017 | 0.873 | 0.059 | 0.012 | −0.015 | 0.193 | 0.632 | 0.825 | 7.5% |

At 300 K the principal values are 0.752, 0.995 and 1.26, and the terms between branches give 43% of the mean. From 300 to 600 K the mean goes as T to the power −0.23, where particles with a classical heat capacity would give −1. The value at 50 K hangs on few modes, and is the least sure.

With the heat capacity C, the mean conductivity gives the diffusivity κ/C, which sets how fast a change of temperature spreads, and the effusivity √(κC), which sets how much heat a surface takes up.

| T (K) | κ (W/(m K)) | C (MJ/(m³ K)) | Diffusivity (mm²/s) | Effusivity (W √s/(m² K)) |
| --- | --- | --- | --- | --- |
| 100 | 2.15 | 1.20 | 1.80 | 1600 |
| 300 | 1.00 | 2.34 | 0.429 | 1530 |
| 600 | 0.858 | 2.81 | 0.306 | 1550 |

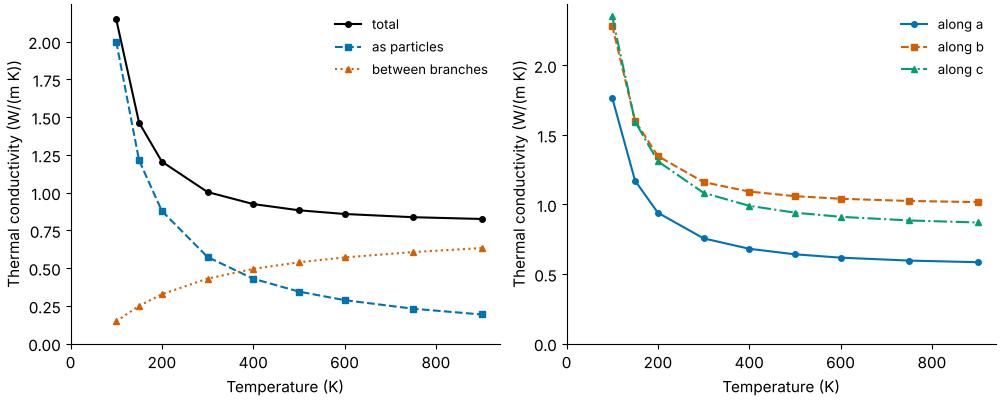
The lattice's thermal conductivity of S4, from the first run (on a mesh, with Lorentzian lines), as the mean over directions with its two parts (left), and in total along the conventional cell's axes (right).

#### Which phonons carry it

| Frequency (THz) | Particle conductivity at 300 K (mW/(m K)) |
| --- | --- |
| 0.00 to 1.44 | 396.7 |
| 1.44 to 2.87 | 102.9 |
| 2.87 to 4.31 | 26.3 |
| 4.31 to 5.74 | 11.8 |
| 5.74 to 7.18 | 5.0 |
| 7.18 to 8.62 | 5.7 |
| 8.62 to 10.05 | 6.4 |
| 10.05 to 11.49 | 4.8 |
| 11.49 to 12.93 | 0.7 |
| 12.93 to 14.36 | 0.4 |
| 14.36 to 15.80 | 0.4 |
| 15.80 to 17.23 | 1.0 |
| 17.23 to 18.67 | 2.1 |
| 18.67 to 20.11 | 3.6 |
| 20.11 to 21.54 | 0.0 |
| 21.54 to 22.98 | 1.3 |
| 22.98 to 24.42 | 1.4 |
| 24.42 to 25.85 | 0.4 |
| 25.85 to 27.29 | 1.4 |
| 27.29 to 28.72 | 1.1 |

| Mean free path up to (nm) | Share of the particle conductivity |
| --- | --- |
| 0.12 | 0.3% |
| 0.24 | 1.9% |
| 0.48 | 6.4% |
| 0.96 | 11.2% |
| 1.9 | 18.6% |
| 3.9 | 26.3% |
| 7.7 | 32.5% |
| 15 | 44.2% |
| 31 | 65.7% |
| 62 | 90.5% |

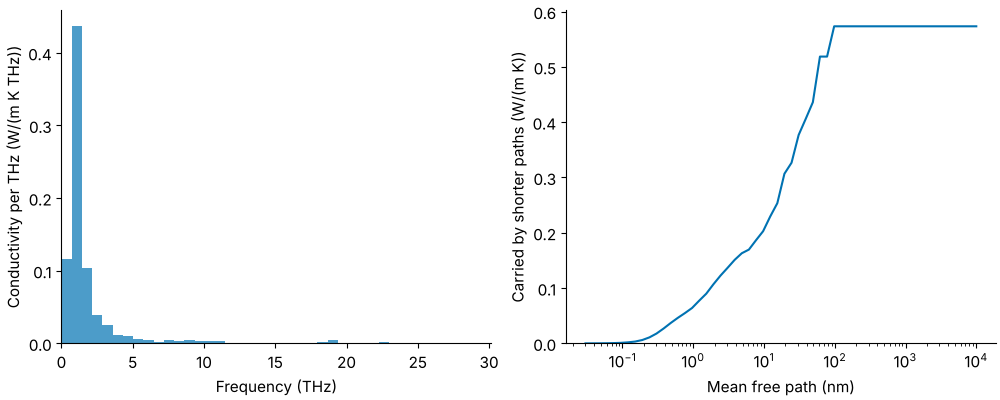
Which phonons of S4 carry the particle part of the conductivity at 300 K, by frequency (left) and accumulated over mean free path (right). Half of it comes from under 1.0 THz, and half from paths shorter than 18 nm.

Walls a distance L apart add a rate of about v/L to each mode. This is the mean conductivity with them, taking the terms between branches as unchanged, beside that of an isotopically pure crystal.

| T (K) | Large crystal | L = 10 nm | L = 30 nm | L = 100 nm | L = 1,000 nm | No isotopes |
| --- | --- | --- | --- | --- | --- | --- |
| 100 | 2.15 | 0.580 | 0.879 | 1.30 | 1.96 | 2.18 |
| 300 | 1.00 | 0.688 | 0.795 | 0.901 | 0.989 | 1.01 |
| 600 | 0.858 | 0.739 | 0.790 | 0.830 | 0.855 | 0.860 |

#### Convergence

At 300 K, as means over directions in W/(m K):

| Run | Wave vectors | Range of the constants (Å) | As particles | Between branches | Total |
| --- | --- | --- | --- | --- | --- |
| Main | 72 | 5.35 | 0.573 | 0.430 | 1.003 |
| Coarser mesh | 24 | 5.35 | 0.388 | 0.427 | 0.815 |
| Coarser mesh and shorter range | 24 | 4.39 | 0.406 | 0.424 | 0.830 |

The runs' differences give an error bar on the mean at 300 K. Where the finer mesh gives more, what a mesh misses is taken to go as its spacing.

| Source | Arithmetic | Change (W/(m K)) |
| --- | --- | --- |
| Mesh, carried on to an endless one | (1.003 − 0.815)/(∛(72/24) − 1) | 0.425 |
| Range of the constants | 0.830 − 0.815 | 0.015 |

The root of the sum of their squares is 0.425 W/(m K).

A finite mesh misses the longest sound waves, and relaxation times treat collisions that keep the crystal momentum as if they resisted the flow. Both tend to make the value too low, and leaving out four-phonon scattering and defects makes it too high.

### The polymorph's values

At 300 K the mean is 1.0 ± 0.4 W/(m K). That bar is the mean's alone, and covers the mesh and the range of the third-order constants, but those constants weren't tested against DFT for S4. It doesn't cover the harmonic supercell's size, four-phonon scattering, the shift of frequencies with temperature or defects, which may matter more.

At 300 K S4 conducts 0.757, 1.16 and 1.08 W/(m K) along its conventional axes a, b and c. Half of its particle part comes from mean free paths under 18 nm, and grains of 30 nm would bring the mean down to 0.795 W/(m K).

In S4 a coarser mesh changes the value at 300 K by −19%, so it isn't converged to better than that. With the force constants interpolated between the supercell's own wave vectors, S4 has imaginary modes down to 0.23i THz, which are left out of any sum that meets them. At q = (0, −1/8, −1/8) in the conventional cell's reciprocal axes, interpolation gives 0.23i THz, and a supercell that holds that wave vector gives 0.35 THz. So that mode is an artefact of the interpolation. For Mg in S4 43% of the rms force isn't harmonic at 600 K, so that element's motion is rough from there. No separate long-range electric term is added to the phonons, so the splitting of longitudinal from transverse optical modes is missing at Γ and rough near it. The values are for a perfect crystal, and assume that the phase survives at each temperature.



## Inelastic neutron scattering of polymorph S4

The phonons here are calculated in the learned interatomic potential that was used for the structure search.

A neutron that creates a phonon loses that phonon's energy, so the scattering at each momentum transfer Q maps the spectrum. For one mode of angular frequency ω and eigenvector e, the strength is |Σ b·exp(−Q·U·Q/2)·(Q·e)/√m|²·(n + 1)·ħ/(2ω). Σ runs over the primitive cell's N atoms, b is the natural element's coherent scattering length in pymatgen's table, U the atom's mean square displacement, m its mass and n the mode's occupation. The dynamical matrix is taken at Q with the atoms' positions in its phases, so e already holds the phase factor through which the atoms interfere. S(Q, E) is the sum of the strengths in an energy bin, averaged over the directions of Q, and divided by N and by the bin's width. Modes under 0.1 THz are left out.

### Polymorph S4

The phonons are the learned potential's, from a supercell of 3192 atoms. In each of 40 shells of Q, 0.25 1/Å thick, 100 vectors were drawn at random. The table gives S(Q, E) in thousandths of fm² per meV and atom, averaged over ranges of Q in 1/Å. Empty rows are skipped. Below the optical modes the scattering comes from few of the vectors, and is the least sure. Warming fills the low modes, but its thermal factor also weakens every one-phonon line, so the warm spectrum can lie under the cold one at high energies.

| Energy (meV) | 20 K, Q 0 to 2 | 20 K, Q 2 to 4 | 20 K, Q 4 to 6 | 20 K, Q 6 to 8 | 20 K, Q 8 to 10 | 300 K, Q 2 to 10 |
| --- | --- | --- | --- | --- | --- | --- |
| 0.0 to 2.6 | 0.9 | 10.8 | 28.1 | 73.0 | 69.6 | 323.1 |
| 2.6 to 5.3 | 1.9 | 19.5 | 54.4 | 89.0 | 143.9 | 274.1 |
| 5.3 to 7.9 | 5.3 | 46.7 | 142.2 | 236.8 | 368.6 | 474.1 |
| 7.9 to 10.5 | 7.1 | 53.5 | 153.0 | 270.8 | 390.6 | 399.7 |
| 10.5 to 13.1 | 6.1 | 43.5 | 125.1 | 225.3 | 325.2 | 286.3 |
| 13.1 to 15.8 | 4.8 | 33.3 | 92.4 | 168.3 | 238.4 | 182.0 |
| 15.8 to 18.4 | 3.1 | 26.0 | 73.2 | 120.9 | 183.5 | 123.2 |
| 18.4 to 21.0 | 2.9 | 25.4 | 71.7 | 120.8 | 176.5 | 110.5 |
| 21.0 to 23.7 | 2.1 | 18.1 | 49.5 | 84.5 | 122.3 | 71.3 |
| 23.7 to 26.3 | 1.5 | 12.8 | 32.5 | 57.1 | 86.6 | 46.1 |
| 26.3 to 28.9 | 1.0 | 8.8 | 21.0 | 38.9 | 54.6 | 28.2 |
| 28.9 to 31.5 | 2.0 | 14.7 | 36.1 | 64.5 | 96.7 | 45.9 |
| 31.5 to 34.2 | 1.5 | 11.7 | 30.3 | 52.9 | 77.3 | 36.6 |
| 34.2 to 36.8 | 1.3 | 9.3 | 25.1 | 44.7 | 65.3 | 29.4 |
| 36.8 to 39.4 | 1.4 | 10.7 | 27.8 | 48.9 | 71.4 | 31.7 |
| 39.4 to 42.0 | 2.0 | 11.7 | 29.4 | 52.3 | 76.6 | 32.9 |
| 42.0 to 44.7 | 1.6 | 10.5 | 26.1 | 46.5 | 68.7 | 28.2 |
| 44.7 to 47.3 | 1.0 | 6.9 | 17.6 | 31.1 | 45.7 | 18.7 |
| 47.3 to 49.9 | 0.1 | 0.7 | 1.6 | 3.2 | 4.7 | 1.9 |
| 49.9 to 52.6 | 0.5 | 2.8 | 7.4 | 12.8 | 19.3 | 7.0 |
| 52.6 to 55.2 | 0.5 | 2.6 | 7.5 | 11.9 | 18.6 | 7.1 |
| 55.2 to 57.8 | 0.4 | 2.4 | 6.5 | 10.8 | 16.0 | 6.4 |
| 57.8 to 60.4 | 0.8 | 5.0 | 13.9 | 24.3 | 36.1 | 13.8 |
| 60.4 to 63.1 | 0.6 | 3.6 | 9.6 | 16.2 | 26.3 | 9.8 |
| 63.1 to 65.7 | 0.8 | 4.6 | 12.4 | 20.4 | 32.1 | 12.1 |
| 65.7 to 68.3 | 0.3 | 2.4 | 5.7 | 9.7 | 14.9 | 5.5 |
| 68.3 to 71.0 | 0.4 | 2.7 | 6.7 | 11.1 | 17.0 | 6.3 |
| 71.0 to 73.6 | 0.7 | 4.4 | 10.7 | 19.0 | 29.4 | 10.8 |
| 73.6 to 76.2 | 0.5 | 2.8 | 6.8 | 12.1 | 19.1 | 7.0 |
| 76.2 to 78.8 | 0.3 | 1.7 | 4.1 | 7.6 | 11.0 | 4.2 |
| 78.8 to 81.5 | 0.0 | 0.1 | 0.2 | 0.3 | 0.5 | 0.2 |
| 86.7 to 89.4 | 0.1 | 0.8 | 1.6 | 3.0 | 4.9 | 1.8 |
| 89.4 to 92.0 | 0.3 | 2.2 | 5.2 | 9.3 | 14.1 | 5.4 |
| 92.0 to 94.6 | 0.3 | 3.1 | 6.8 | 12.3 | 18.2 | 6.9 |
| 94.6 to 97.2 | 0.2 | 2.3 | 4.6 | 8.5 | 12.1 | 4.6 |
| 97.2 to 99.9 | 0.4 | 3.4 | 7.8 | 15.4 | 21.6 | 7.9 |
| 99.9 to 102.5 | 0.2 | 1.4 | 3.2 | 6.3 | 9.3 | 3.3 |
| 102.5 to 105.1 | 0.4 | 2.2 | 5.0 | 9.9 | 14.0 | 5.0 |
| 105.1 to 107.8 | 0.7 | 3.1 | 6.9 | 13.6 | 19.4 | 7.0 |
| 107.8 to 110.4 | 0.4 | 2.2 | 4.6 | 9.5 | 13.3 | 4.9 |
| 110.4 to 113.0 | 0.2 | 1.2 | 2.5 | 5.2 | 6.8 | 2.6 |
| 113.0 to 115.6 | 0.3 | 1.4 | 3.3 | 6.8 | 8.6 | 3.3 |
| 115.6 to 118.3 | 0.3 | 1.1 | 2.4 | 5.0 | 6.4 | 2.3 |
| 118.3 to 120.9 | 0.1 | 0.5 | 1.0 | 2.0 | 2.8 | 0.9 |

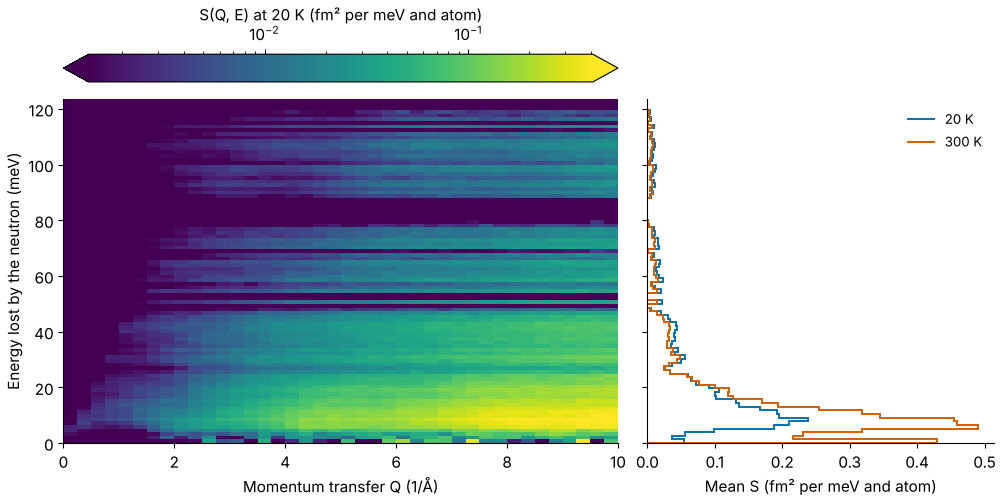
The coherent one-phonon scattering by a powder of S4 at 20 K (left, on a logarithmic scale), and its mean over Q from 2 to 10 1/Å at two temperatures (right). The speckle comes from sampling 100 vectors in each shell of Q.

These are the peaks of the mean spectrum at 20 K. A peak is a bin, 1.31 meV wide, that stands over three combined standard errors above the dip between it and any higher one. The search starts after the first bin that lies wholly above 0.1 THz, and at most the ten highest are listed.

| Energy (meV) | THz | S (fm² per meV and atom) | Standard error of S over ten batches of directions |
| --- | --- | --- | --- |
| 8.5 | 2.07 | 0.2382 | ±0.0022 |
| 19.1 | 4.61 | 0.1058 | ±0.0014 |
| 30.9 | 7.47 | 0.0556 | ±0.0009 |
| 33.5 | 8.10 | 0.0454 | ±0.0004 |
| 41.4 | 10.01 | 0.0436 | ±0.0006 |
| 50.6 | 12.23 | 0.0212 | ±0.0003 |
| 54.5 | 13.19 | 0.0203 | ±0.0004 |
| 58.5 | 14.14 | 0.0225 | ±0.0004 |
| 65.0 | 15.73 | 0.0182 | ±0.0003 |
| 70.3 | 17.00 | 0.0176 | ±0.0003 |

### Limits

As a test, six supercells were drawn from the harmonic phonons' own distribution of displacements, with zero-point motion. This is the rms force that the harmonic constants miss in them, as a share of the whole, at the first of 100, 300 and 600 K where it passes 40%. The test's supercell is smaller than the phonons', and has harmonic constants of its own. A large share need not shift an element's mean frequency much.

| T (K) | All atoms of S4 | O | Mg | Cu | Se |
| --- | --- | --- | --- | --- | --- |
| 600 | 36% | 37% | 43% | 41% | 34% |

The bars cover the sampling alone. Incoherent scattering, absorption, scattering by several phonons and the modes' widths are left out, as is which Q and E an instrument can reach. With the force constants interpolated between the supercell's own wave vectors, S4 has imaginary modes down to 0.23i THz, which are left out of any sum that meets them. At q = (0, −1/8, −1/8) in the conventional cell's reciprocal axes, interpolation gives 0.23i THz, and a supercell that holds that wave vector gives 0.35 THz. So that mode is an artefact of the interpolation. For Mg in S4 43% of the rms force isn't harmonic at 600 K, so that element's motion is rough from there. No separate long-range electric term is added to the phonons, so the splitting of longitudinal from transverse optical modes is missing at Γ and rough near it.

## Powder patterns and thermal motion of polymorph S4

DFT here is VASP in r²SCAN+rVV10.

The phonons here are calculated in the learned interatomic potential that was used for the structure search.

A powder pattern is how a laboratory would recognise the phase. The lines' places follow from the cell by Bragg's law, λ = 2d sin θ, and their strengths from the structure factor F = Σ f·exp(−2π² g·U·g)·exp(2πi g·r), summed over the atoms. Here g is the reciprocal vector of length 1/d, r an atom's place, U its tensor of mean square displacements, and f its scattering strength. For X-rays f starts at the atomic number and falls with sin θ/λ, and for neutrons it's a fixed length, which doesn't grow with the atomic number. Both come from standard tables for neutral, natural atoms. The wavelength is set to λ = 1.5406 Å (copper Kα₁) throughout.

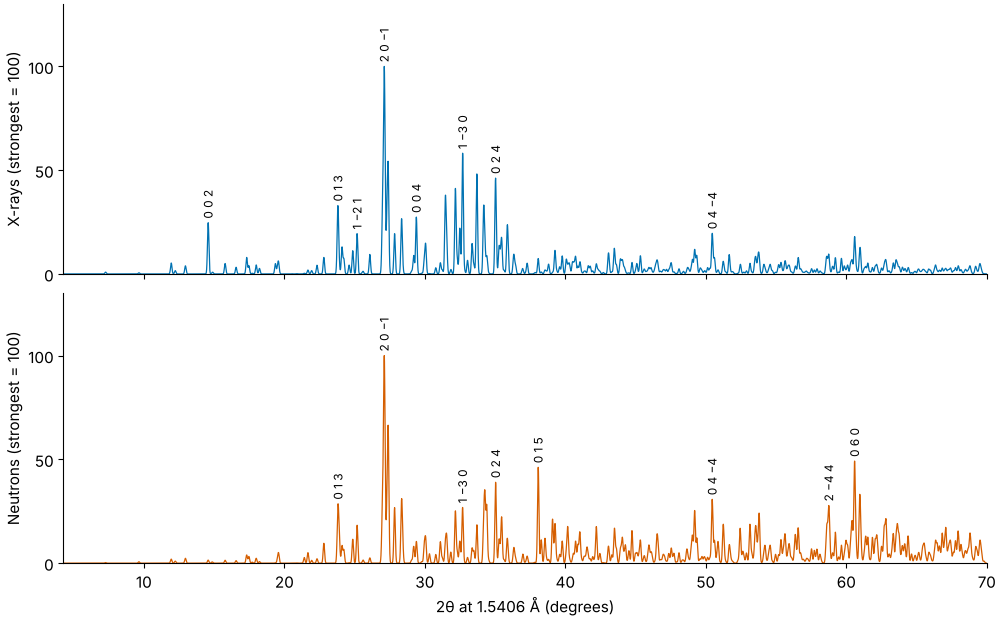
The calculated powder pattern of S4, for X-rays (top) and neutrons (bottom). Lines are given a full width of 0.12°, and some strong peaks are labelled, in the conventional cell of S4, by the reflection that adds the most at their top.

### Polymorph S4

DFT's static cell, in P1, has a = 6.795, b = 9.136 and c = 12.104 Å, with α = 88.5°, β = 90.0° and γ = 87.1°. The thermal strain comes from the learned potential's phonons in twelve strained cells. To first order it is the elastic compliance times Σ E·γ/V, where E is a mode's energy with its zero-point part, γ its Grüneisen tensor and V the volume. At 300 K that gives 0.59%, 0.44% and 0.36% along a, b and c. The cell then has a = 6.835, b = 9.176 and c = 12.147 Å, with α = 88.6°, β = 90.1° and γ = 87.1°, which is 1.4% larger in volume. The fractional coordinates are left as DFT's.

#### Thermal motion

An atom of mass m has U = Σ E·e·e*/(m·ω²), averaged over the mesh's wave vectors and summed over the branches, where E is a mode's energy with its zero-point part and e the atom's part of its eigenvector. These come from the learned potential's harmonic phonons, on a mesh of 8×6×6. A finite mesh misses a little of the longest waves' motion. At 300 K the distinct sites have the following, in Å², with B = 8π²U for the mean.

| Element and Wyckoff letter | x | y | z | Least U | Middle | Greatest | Mean U | B |
| --- | --- | --- | --- | --- | --- | --- | --- | --- |
| O a | 0.1144 | 0.5493 | 0.4828 | 0.0101 | 0.0135 | 0.0216 | 0.0151 | 1.19 |
| O a | 0.8763 | 0.0148 | 0.9621 | 0.0086 | 0.0116 | 0.0190 | 0.0131 | 1.03 |
| O a | 0.6672 | 0.9516 | 0.4884 | 0.0109 | 0.0155 | 0.0257 | 0.0174 | 1.37 |
| O a | 0.3954 | 0.3598 | 0.0423 | 0.0102 | 0.0154 | 0.0266 | 0.0174 | 1.37 |
| O a | 0.4741 | 0.4788 | 0.6591 | 0.0070 | 0.0104 | 0.0240 | 0.0138 | 1.09 |
| O a | 0.5577 | 0.9719 | 0.8023 | 0.0076 | 0.0144 | 0.0212 | 0.0144 | 1.13 |
| O a | 0.9543 | 0.0242 | 0.3190 | 0.0081 | 0.0096 | 0.0197 | 0.0125 | 0.98 |
| O a | 0.0451 | 0.5503 | 0.2067 | 0.0077 | 0.0159 | 0.0221 | 0.0152 | 1.20 |
| O a | 0.4859 | 0.4534 | 0.2895 | 0.0076 | 0.0190 | 0.0329 | 0.0198 | 1.57 |
| O a | 0.5134 | 0.9877 | 0.1576 | 0.0077 | 0.0113 | 0.0246 | 0.0145 | 1.15 |
| O a | 0.9932 | 0.0200 | 0.6678 | 0.0076 | 0.0106 | 0.0185 | 0.0122 | 0.97 |
| O a | 0.0176 | 0.5188 | 0.8250 | 0.0083 | 0.0109 | 0.0211 | 0.0134 | 1.06 |
| O a | 0.3922 | 0.1982 | 0.6795 | 0.0066 | 0.0162 | 0.0171 | 0.0133 | 1.05 |
| O a | 0.5882 | 0.6810 | 0.7986 | 0.0065 | 0.0130 | 0.0144 | 0.0113 | 0.89 |
| O a | 0.8957 | 0.3106 | 0.2911 | 0.0065 | 0.0170 | 0.0183 | 0.0139 | 1.10 |
| O a | 0.1362 | 0.8214 | 0.1807 | 0.0072 | 0.0188 | 0.0218 | 0.0160 | 1.26 |
| O a | 0.7812 | 0.6414 | 0.3913 | 0.0078 | 0.0089 | 0.0184 | 0.0117 | 0.92 |
| O a | 0.6528 | 0.3822 | 0.8831 | 0.0071 | 0.0099 | 0.0212 | 0.0127 | 1.00 |
| O a | 0.3547 | 0.8831 | 0.6066 | 0.0069 | 0.0087 | 0.0175 | 0.0110 | 0.87 |
| O a | 0.1274 | 0.1201 | 0.1000 | 0.0072 | 0.0085 | 0.0158 | 0.0105 | 0.83 |
| O a | 0.6087 | 0.7108 | 0.1897 | 0.0066 | 0.0166 | 0.0213 | 0.0148 | 1.17 |
| O a | 0.3621 | 0.1865 | 0.2958 | 0.0066 | 0.0178 | 0.0211 | 0.0151 | 1.20 |
| O a | 0.1431 | 0.7944 | 0.8030 | 0.0074 | 0.0162 | 0.0171 | 0.0136 | 1.07 |
| O a | 0.8878 | 0.3014 | 0.6925 | 0.0064 | 0.0144 | 0.0185 | 0.0131 | 1.04 |
| O a | 0.9407 | 0.1988 | 0.4930 | 0.0088 | 0.0123 | 0.0192 | 0.0134 | 1.06 |
| O a | 0.0565 | 0.6799 | 0.0007 | 0.0083 | 0.0149 | 0.0165 | 0.0133 | 1.05 |
| O a | 0.4433 | 0.3215 | 0.4840 | 0.0080 | 0.0132 | 0.0173 | 0.0128 | 1.01 |
| O a | 0.5652 | 0.8128 | 0.9880 | 0.0080 | 0.0129 | 0.0221 | 0.0143 | 1.13 |
| O a | 0.8267 | 0.6361 | 0.6139 | 0.0074 | 0.0083 | 0.0220 | 0.0125 | 0.99 |
| O a | 0.7557 | 0.4396 | 0.0886 | 0.0076 | 0.0095 | 0.0283 | 0.0152 | 1.20 |
| O a | 0.3387 | 0.8860 | 0.3863 | 0.0075 | 0.0097 | 0.0217 | 0.0130 | 1.02 |
| O a | 0.1933 | 0.1238 | 0.8809 | 0.0074 | 0.0085 | 0.0182 | 0.0114 | 0.90 |
| Mg a | 0.2800 | 0.0069 | 0.7422 | 0.0069 | 0.0101 | 0.0124 | 0.0098 | 0.77 |
| Mg a | 0.2377 | 0.0024 | 0.2463 | 0.0066 | 0.0080 | 0.0134 | 0.0093 | 0.74 |
| Mg a | 0.7409 | 0.4960 | 0.7459 | 0.0068 | 0.0076 | 0.0134 | 0.0093 | 0.73 |
| Mg a | 0.7533 | 0.5230 | 0.2454 | 0.0069 | 0.0081 | 0.0125 | 0.0092 | 0.72 |
| Cu a | 0.8681 | 0.8363 | 0.3753 | 0.0077 | 0.0185 | 0.0213 | 0.0158 | 1.25 |
| Cu a | 0.9398 | 0.2802 | 0.0932 | 0.0081 | 0.0148 | 0.0294 | 0.0174 | 1.37 |
| Cu a | 0.4155 | 0.6819 | 0.6269 | 0.0075 | 0.0155 | 0.0233 | 0.0154 | 1.22 |
| Cu a | 0.7516 | 0.1941 | 0.9244 | 0.0089 | 0.0155 | 0.0204 | 0.0149 | 1.18 |
| Cu a | 0.0866 | 0.3196 | 0.8713 | 0.0080 | 0.0210 | 0.0261 | 0.0184 | 1.45 |
| Cu a | 0.9263 | 0.8253 | 0.6279 | 0.0074 | 0.0212 | 0.0312 | 0.0199 | 1.57 |
| Cu a | 0.2119 | 0.7231 | 0.4366 | 0.0093 | 0.0151 | 0.0226 | 0.0157 | 1.24 |
| Cu a | 0.4894 | 0.1764 | 0.0938 | 0.0088 | 0.0177 | 0.0258 | 0.0174 | 1.37 |
| Se a | 0.3131 | 0.3544 | 0.3449 | 0.0069 | 0.0079 | 0.0096 | 0.0081 | 0.64 |
| Se a | 0.1854 | 0.6368 | 0.8740 | 0.0066 | 0.0087 | 0.0094 | 0.0082 | 0.65 |
| Se a | 0.8207 | 0.1533 | 0.6258 | 0.0066 | 0.0080 | 0.0099 | 0.0082 | 0.64 |
| Se a | 0.6835 | 0.8543 | 0.1176 | 0.0075 | 0.0082 | 0.0094 | 0.0084 | 0.66 |
| Se a | 0.6934 | 0.8280 | 0.8507 | 0.0068 | 0.0075 | 0.0094 | 0.0079 | 0.62 |
| Se a | 0.3151 | 0.3523 | 0.6131 | 0.0067 | 0.0078 | 0.0092 | 0.0079 | 0.62 |
| Se a | 0.1971 | 0.6537 | 0.1379 | 0.0074 | 0.0081 | 0.0098 | 0.0084 | 0.66 |
| Se a | 0.8077 | 0.1691 | 0.3624 | 0.0069 | 0.0083 | 0.0092 | 0.0082 | 0.64 |
| Se a | 0.5658 | 0.4762 | 0.9971 | 0.0056 | 0.0082 | 0.0108 | 0.0082 | 0.65 |
| Se a | 0.4218 | 0.9903 | 0.4933 | 0.0062 | 0.0068 | 0.0128 | 0.0086 | 0.68 |
| Se a | 0.1243 | 0.0077 | 0.9869 | 0.0059 | 0.0065 | 0.0104 | 0.0076 | 0.60 |
| Se a | 0.8676 | 0.5312 | 0.4983 | 0.0056 | 0.0067 | 0.0134 | 0.0085 | 0.67 |

| T (K) | Mean U of O | Mean U of Mg | Mean U of Cu | Mean U of Se |
| --- | --- | --- | --- | --- |
| 0 | 0.0040 | 0.0029 | 0.0028 | 0.0016 |
| 100 | 0.0061 | 0.0043 | 0.0061 | 0.0031 |
| 200 | 0.0098 | 0.0067 | 0.0114 | 0.0056 |
| 300 | 0.0138 | 0.0094 | 0.0169 | 0.0082 |
| 400 | 0.0180 | 0.0122 | 0.0224 | 0.0108 |
| 600 | 0.0265 | 0.0180 | 0.0334 | 0.0161 |
| 900 | 0.0394 | 0.0268 | 0.0501 | 0.0241 |

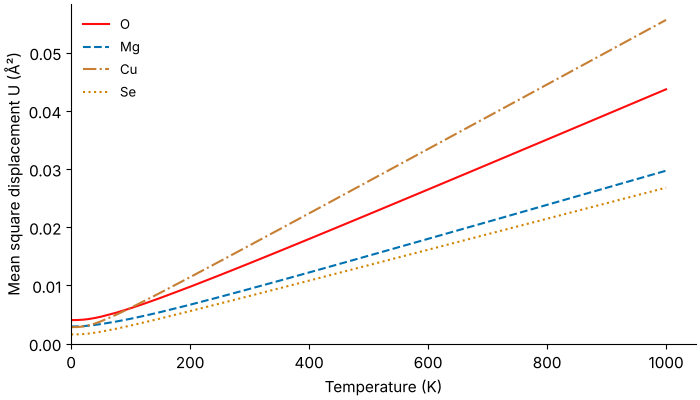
The harmonic mean square displacement along one direction in S4, averaged over directions and over each element's atoms. What remains at 0 K is zero-point motion.

#### The strongest X-ray line, worked through

For 2 0 −1, d = 3.2892 Å, so 2θ = 27.09° and sin θ/λ = 0.1520 per Å. Each element's sum is over its atoms in the calculated cell of 56, and holds their phases and thermal factors.

| Element | f (electrons) | Sum, real part | Imaginary part |
| --- | --- | --- | --- |
| O | 6.44 | −0.376 | 6.987 |
| Mg | 9.45 | 0.377 | 0.077 |
| Cu | 25.29 | 0.555 | 1.390 |
| Se | 29.08 | −0.147 | 7.395 |

Adding f times each sum gives |F| = 296.1 electrons. The line's strength is |F|² times the number of equivalent reflections, 2, times the Lorentz and polarisation factor (1 + cos²2θ)/(sin²θ·cos θ) = 33.6. Neutrons have the same form without the factor 1 + cos²2θ.

#### Lines

From 2θ = 3.1° to 70°, 529 distinct reflections reach 1% of the strongest for X-rays or for neutrons. These are the 150 strongest. Reflections that overlap are listed apart.

| h k l | d (Å) | 2θ (°) | Equivalents | X-ray F (electrons) | X-ray strength (strongest = 100) | Neutron F (fm) | Neutron strength (strongest = 100) |
| --- | --- | --- | --- | --- | --- | --- | --- |
| 0 1 1 | 7.4011 | 11.95 | 2 | 37.8 | 8.8 | 8.9 | 3.2 |
| 0 0 2 | 6.0715 | 14.58 | 2 | 100.0 | 41.2 | 9.4 | 2.4 |
| 1 1 0 | 5.6106 | 15.78 | 2 | 48.9 | 8.4 | 9.9 | 2.3 |
| 1 1 1 | 5.1165 | 17.32 | 2 | 63.5 | 11.7 | 16.9 | 5.6 |
| 1 1 −2 | 4.0964 | 21.68 | 2 | 41.4 | 3.1 | 25.8 | 8.4 |
| 1 2 0 | 3.8954 | 22.81 | 2 | 90.0 | 13.3 | 37.3 | 15.8 |
| 0 1 3 | 3.7363 | 23.80 | 2 | 155.5 | 36.2 | 50.5 | 26.7 |
| 1 2 1 | 3.7294 | 23.84 | 2 | 124.8 | 23.3 | 45.4 | 21.5 |
| 1 −2 0 | 3.7187 | 23.91 | 2 | 46.5 | 3.2 | 39.3 | 16.0 |
| 1 2 −1 | 3.6893 | 24.10 | 2 | 120.2 | 21.1 | 36.4 | 13.5 |
| 0 1 −3 | 3.6695 | 24.23 | 2 | 90.2 | 11.7 | 32.1 | 10.4 |
| −1 2 1 | 3.5776 | 24.87 | 2 | 116.9 | 18.7 | 44.5 | 19.0 |
| 1 −2 1 | 3.5342 | 25.18 | 2 | 156.1 | 32.4 | 56.6 | 30.1 |
| 2 0 0 | 3.4134 | 26.08 | 2 | 112.6 | 15.7 | 21.9 | 4.2 |
| 1 1 3 | 3.3013 | 26.99 | 2 | 194.2 | 43.3 | 67.5 | 37.5 |
| 2 0 −1 | 3.2892 | 27.09 | 2 | 296.1 | 100.0 | 110.7 | 100.0 |
| 2 0 1 | 3.2829 | 27.14 | 2 | 278.6 | 88.2 | 103.1 | 86.5 |
| 1 1 −3 | 3.2642 | 27.30 | 2 | 183.1 | 37.6 | 67.5 | 36.7 |
| −1 1 3 | 3.2543 | 27.38 | 2 | 230.5 | 59.2 | 88.5 | 62.6 |
| 2 1 0 | 3.2524 | 27.40 | 2 | 127.0 | 18.0 | 62.1 | 30.8 |
| 1 2 −2 | 3.2512 | 27.41 | 2 | 67.5 | 5.1 | 35.3 | 10.0 |
| −1 2 2 | 3.2024 | 27.84 | 2 | 76.2 | 6.3 | 40.4 | 12.7 |
| 1 −1 3 | 3.2011 | 27.85 | 2 | 156.2 | 26.2 | 64.0 | 31.7 |
| 2 −1 0 | 3.1474 | 28.33 | 2 | 129.3 | 17.3 | 67.4 | 34.1 |
| 2 1 1 | 3.1457 | 28.35 | 2 | 157.6 | 25.7 | 34.4 | 8.8 |
| 1 −2 2 | 3.1408 | 28.39 | 2 | 35.5 | 1.3 | 38.0 | 10.8 |
| −2 1 1 | 3.0555 | 29.20 | 2 | 120.6 | 14.1 | 42.2 | 12.6 |
| 2 −1 1 | 3.0381 | 29.38 | 2 | 94.8 | 8.6 | 7.4 | 0.4 |
| 0 0 4 | 3.0358 | 29.40 | 2 | 198.2 | 37.7 | 49.2 | 16.9 |
| 2 0 −2 | 2.9801 | 29.96 | 2 | 100.9 | 9.4 | 40.5 | 11.0 |
| 2 0 2 | 2.9707 | 30.06 | 2 | 157.5 | 22.7 | 52.6 | 18.6 |
| 2 1 2 | 2.8731 | 31.10 | 2 | 102.5 | 8.9 | 51.9 | 16.9 |
| 1 3 0 | 2.8414 | 31.46 | 2 | 265.5 | 58.4 | 49.1 | 14.8 |
| 1 2 3 | 2.8332 | 31.55 | 2 | 164.7 | 22.3 | 57.3 | 20.1 |
| −2 1 2 | 2.8078 | 31.85 | 2 | 55.5 | 2.5 | 37.8 | 8.6 |
| 1 2 −3 | 2.7810 | 32.16 | 2 | 130.5 | 13.4 | 41.7 | 10.3 |
| 1 3 1 | 2.7797 | 32.18 | 2 | 254.5 | 51.1 | 70.5 | 29.3 |
| −1 2 3 | 2.7687 | 32.31 | 2 | 113.9 | 10.2 | 35.8 | 7.5 |
| 1 3 −1 | 2.7538 | 32.49 | 2 | 217.1 | 36.4 | 53.5 | 16.6 |
| 1 −3 0 | 2.7371 | 32.69 | 2 | 355.2 | 96.2 | 83.1 | 39.6 |
| 1 −2 3 | 2.7092 | 33.04 | 2 | 121.2 | 10.9 | 28.4 | 4.5 |
| −1 3 1 | 2.6836 | 33.36 | 2 | 159.0 | 18.5 | 45.0 | 11.2 |
| 2 −2 0 | 2.6737 | 33.49 | 2 | 97.3 | 6.9 | 41.5 | 9.4 |
| −1 1 4 | 2.6596 | 33.67 | 2 | 141.2 | 14.3 | 27.3 | 4.0 |
| 1 −3 1 | 2.6569 | 33.71 | 2 | 180.0 | 23.1 | 41.0 | 9.1 |
| 1 1 −4 | 2.6568 | 33.71 | 2 | 253.3 | 45.8 | 57.9 | 18.1 |
| 1 −1 4 | 2.6208 | 34.19 | 2 | 265.9 | 48.9 | 65.5 | 22.6 |
| 2 0 −3 | 2.6142 | 34.27 | 2 | 169.6 | 19.8 | 97.0 | 49.3 |
| 2 0 3 | 2.6047 | 34.40 | 2 | 129.8 | 11.5 | 91.9 | 44.0 |
| 0 2 4 | 2.5595 | 35.03 | 2 | 329.9 | 71.4 | 100.9 | 51.3 |
| 2 2 2 | 2.5582 | 35.05 | 2 | 91.5 | 5.5 | 51.2 | 13.2 |
| 2 1 3 | 2.5417 | 35.28 | 2 | 177.9 | 20.4 | 60.1 | 18.0 |
| 2 2 −2 | 2.5352 | 35.38 | 2 | 130.9 | 11.0 | 35.3 | 6.2 |
| 2 1 −3 | 2.5290 | 35.47 | 2 | 203.9 | 26.6 | 84.7 | 35.4 |
| 0 2 −4 | 2.5026 | 35.85 | 2 | 202.8 | 25.7 | 54.9 | 14.6 |
| −2 1 3 | 2.4990 | 35.91 | 2 | 178.2 | 19.7 | 40.3 | 7.8 |
| 2 −1 3 | 2.4706 | 36.33 | 2 | 142.3 | 12.3 | 45.8 | 9.9 |
| 0 3 −3 | 2.4099 | 37.28 | 2 | 122.2 | 8.5 | 35.0 | 5.5 |
| 0 1 5 | 2.3618 | 38.07 | 2 | 150.4 | 12.4 | 132.6 | 76.1 |
| 1 3 3 | 2.3491 | 38.28 | 2 | 53.8 | 1.6 | 65.7 | 18.5 |
| 0 1 −5 | 2.3335 | 38.55 | 2 | 71.5 | 2.7 | 65.5 | 18.1 |
| 1 3 −3 | 2.3028 | 39.08 | 2 | 38.6 | 0.8 | 89.4 | 33.0 |
| 2 2 −3 | 2.2930 | 39.26 | 2 | 186.9 | 17.8 | 64.6 | 17.1 |
| −1 3 3 | 2.2923 | 39.27 | 2 | 30.0 | 0.5 | 57.5 | 13.5 |
| 2 0 4 | 2.2643 | 39.78 | 2 | 169.5 | 14.3 | 66.1 | 17.5 |
| −2 2 3 | 2.2487 | 40.07 | 2 | 151.5 | 11.2 | 44.1 | 7.7 |
| 1 −3 3 | 2.2432 | 40.17 | 2 | 100.9 | 4.9 | 83.6 | 27.5 |
| 2 −2 3 | 2.2135 | 40.73 | 2 | 168.5 | 13.4 | 60.2 | 13.9 |
| 1 4 0 | 2.2051 | 40.89 | 2 | 114.0 | 6.1 | 60.7 | 14.0 |
| 3 1 1 | 2.1988 | 41.01 | 2 | 45.8 | 1.0 | 54.1 | 11.1 |
| 3 1 −1 | 2.1970 | 41.05 | 2 | 17.1 | 0.1 | 49.7 | 9.3 |
| 2 −1 4 | 2.1723 | 41.54 | 2 | 16.8 | 0.1 | 55.9 | 11.6 |
| 1 −4 0 | 2.1395 | 42.21 | 2 | 135.5 | 8.0 | 89.4 | 28.8 |
| 3 1 2 | 2.0989 | 43.06 | 2 | 166.8 | 11.6 | 48.3 | 8.1 |
| 3 2 0 | 2.0800 | 43.47 | 2 | 185.5 | 14.0 | 57.0 | 11.1 |
| 1 2 5 | 2.0783 | 43.51 | 2 | 137.4 | 7.7 | 72.7 | 18.0 |
| 2 2 4 | 2.0726 | 43.64 | 2 | 104.3 | 4.4 | 53.5 | 9.7 |
| −3 1 2 | 2.0604 | 43.91 | 2 | 156.6 | 9.7 | 47.4 | 7.5 |
| −1 2 5 | 2.0540 | 44.05 | 2 | 79.1 | 2.5 | 63.9 | 13.6 |
| 1 2 −5 | 2.0439 | 44.28 | 2 | 61.8 | 1.5 | 62.7 | 13.0 |
| −1 4 2 | 2.0332 | 44.53 | 2 | 41.5 | 0.7 | 53.9 | 9.5 |
| 0 0 6 | 2.0238 | 44.74 | 2 | 129.1 | 6.4 | 72.7 | 17.2 |
| −2 2 4 | 2.0237 | 44.75 | 2 | 87.0 | 2.9 | 51.7 | 8.7 |
| 3 −2 0 | 1.9985 | 45.34 | 2 | 197.9 | 14.5 | 74.6 | 17.7 |
| 2 1 5 | 1.9508 | 46.52 | 2 | 157.1 | 8.6 | 77.4 | 18.2 |
| 2 4 0 | 1.9477 | 46.59 | 2 | 126.4 | 5.6 | 63.4 | 12.2 |
| 1 1 6 | 1.9110 | 47.54 | 2 | 77.6 | 2.0 | 60.0 | 10.5 |
| 3 3 0 | 1.8702 | 48.65 | 2 | 62.4 | 1.2 | 56.0 | 8.8 |
| 2 −4 0 | 1.8594 | 48.95 | 2 | 103.2 | 3.3 | 57.8 | 9.3 |
| 3 2 3 | 1.8558 | 49.05 | 2 | 188.8 | 11.0 | 85.9 | 20.5 |
| 0 4 4 | 1.8503 | 49.20 | 2 | 241.7 | 17.9 | 121.6 | 40.9 |
| 3 3 −1 | 1.8451 | 49.35 | 2 | 184.9 | 10.4 | 60.5 | 10.1 |
| 3 2 −3 | 1.8442 | 49.38 | 2 | 95.7 | 2.8 | 57.7 | 9.2 |
| 0 4 −4 | 1.8074 | 50.45 | 2 | 318.8 | 29.5 | 134.7 | 48.1 |
| −3 2 3 | 1.8019 | 50.62 | 2 | 181.5 | 9.5 | 78.0 | 16.0 |
| 3 3 2 | 1.7933 | 50.88 | 2 | 89.7 | 2.3 | 67.8 | 12.0 |
| 3 3 −2 | 1.7814 | 51.24 | 2 | 134.8 | 5.1 | 95.2 | 23.4 |
| 2 4 3 | 1.7680 | 51.66 | 2 | 185.6 | 9.5 | 60.2 | 9.2 |
| 2 0 −6 | 1.7437 | 52.43 | 2 | 100.9 | 2.7 | 95.5 | 22.7 |
| 3 2 4 | 1.7220 | 53.14 | 2 | 167.3 | 7.2 | 94.4 | 21.7 |
| 3 2 −4 | 1.7097 | 53.56 | 2 | 198.3 | 10.0 | 86.7 | 18.1 |
| −2 4 3 | 1.7038 | 53.76 | 2 | 185.0 | 8.6 | 67.3 | 10.8 |
| 3 −3 2 | 1.7024 | 53.81 | 2 | 175.2 | 7.7 | 113.1 | 30.5 |
| −1 5 2 | 1.6907 | 54.21 | 2 | 43.4 | 0.5 | 59.8 | 8.4 |
| −3 2 4 | 1.6800 | 54.58 | 2 | 132.4 | 4.3 | 61.1 | 8.7 |
| 3 −2 4 | 1.6587 | 55.34 | 2 | 188.7 | 8.4 | 86.8 | 17.2 |
| 2 2 6 | 1.6506 | 55.64 | 2 | 126.9 | 3.7 | 70.2 | 11.2 |
| 3 1 −5 | 1.6426 | 55.93 | 2 | 128.0 | 3.8 | 66.5 | 9.9 |
| 2 5 −1 | 1.6299 | 56.41 | 2 | 122.4 | 3.4 | 64.5 | 9.2 |
| 2 4 −4 | 1.6256 | 56.57 | 2 | 129.1 | 3.7 | 66.5 | 9.7 |
| 1 5 −3 | 1.6252 | 56.58 | 2 | 156.3 | 5.5 | 63.5 | 8.9 |
| 1 2 7 | 1.5958 | 57.73 | 2 | 120.9 | 3.1 | 68.8 | 10.1 |
| 4 2 2 | 1.5728 | 58.65 | 2 | 128.3 | 3.4 | 81.6 | 13.9 |
| 4 0 3 | 1.5705 | 58.74 | 2 | 176.5 | 6.4 | 69.7 | 10.1 |
| 2 −4 4 | 1.5704 | 58.75 | 2 | 194.7 | 7.8 | 113.1 | 26.6 |
| 4 2 −2 | 1.5688 | 58.81 | 2 | 105.0 | 2.3 | 85.8 | 15.2 |
| 1 −2 7 | 1.5591 | 59.22 | 2 | 205.8 | 8.5 | 79.1 | 12.8 |
| 2 0 −7 | 1.5488 | 59.65 | 2 | 245.6 | 12.0 | 80.5 | 13.2 |
| 3 4 3 | 1.5411 | 59.98 | 2 | 89.9 | 1.6 | 83.7 | 14.1 |
| 2 5 3 | 1.5382 | 60.10 | 2 | 173.9 | 5.9 | 74.0 | 11.0 |
| −1 5 4 | 1.5309 | 60.42 | 2 | 213.4 | 8.8 | 118.0 | 27.7 |
| 0 6 0 | 1.5270 | 60.59 | 2 | 328.7 | 20.7 | 173.1 | 59.4 |
| 4 −2 2 | 1.5190 | 60.94 | 2 | 194.8 | 7.2 | 131.3 | 33.9 |
| 0 0 8 | 1.5179 | 60.99 | 2 | 275.0 | 14.3 | 103.4 | 21.0 |
| 4 3 −1 | 1.5092 | 61.38 | 2 | 159.0 | 4.7 | 97.4 | 18.4 |
| 2 4 −5 | 1.5058 | 61.54 | 2 | 196.6 | 7.2 | 92.4 | 16.5 |
| 0 4 −6 | 1.4986 | 61.86 | 2 | 102.1 | 1.9 | 78.9 | 11.9 |
| 1 3 7 | 1.4947 | 62.04 | 2 | 168.9 | 5.2 | 93.6 | 16.8 |
| −2 4 5 | 1.4921 | 62.16 | 2 | 148.5 | 4.0 | 83.4 | 13.3 |
| −2 5 3 | 1.4848 | 62.50 | 2 | 149.8 | 4.0 | 78.3 | 11.6 |
| −1 3 7 | 1.4809 | 62.68 | 2 | 171.1 | 5.2 | 101.2 | 19.3 |
| 4 1 4 | 1.4793 | 62.76 | 2 | 162.3 | 4.7 | 70.0 | 9.2 |
| −3 4 3 | 1.4778 | 62.83 | 2 | 148.2 | 3.9 | 112.7 | 23.9 |
| 1 3 −7 | 1.4669 | 63.35 | 2 | 201.1 | 7.0 | 96.2 | 17.2 |
| 3 4 4 | 1.4632 | 63.53 | 2 | 156.7 | 4.2 | 74.6 | 10.3 |
| 2 −4 5 | 1.4611 | 63.64 | 2 | 178.3 | 5.5 | 107.3 | 21.2 |
| 1 5 5 | 1.4582 | 63.78 | 2 | 156.4 | 4.2 | 70.4 | 9.1 |
| 1 6 −2 | 1.4542 | 63.97 | 2 | 115.8 | 2.3 | 68.4 | 8.6 |
| 1 −3 7 | 1.4500 | 64.18 | 2 | 125.9 | 2.7 | 70.6 | 9.1 |
| 4 −3 1 | 1.4461 | 64.37 | 2 | 107.9 | 2.0 | 76.4 | 10.6 |
| 2 6 −1 | 1.4076 | 66.35 | 2 | 205.3 | 6.6 | 96.5 | 16.2 |
| 1 2 −8 | 1.4055 | 66.47 | 2 | 121.4 | 2.3 | 91.4 | 14.5 |
| 4 0 −5 | 1.3988 | 66.83 | 2 | 170.2 | 4.5 | 114.7 | 22.6 |
| −1 6 3 | 1.3964 | 66.96 | 2 | 101.1 | 1.6 | 71.2 | 8.7 |
| 4 0 5 | 1.3940 | 67.09 | 2 | 139.3 | 3.0 | 106.7 | 19.5 |
| 3 3 6 | 1.3818 | 67.76 | 2 | 129.8 | 2.5 | 72.5 | 8.9 |
| 1 4 7 | 1.3784 | 67.95 | 2 | 154.5 | 3.6 | 91.0 | 13.9 |
| 1 −6 3 | 1.3747 | 68.16 | 2 | 142.5 | 3.0 | 81.5 | 11.1 |
| −2 6 1 | 1.3635 | 68.80 | 2 | 146.6 | 3.1 | 71.2 | 8.4 |
| 1 3 8 | 1.3507 | 69.54 | 2 | 155.9 | 3.5 | 77.5 | 9.8 |

### Limits

As a test, six supercells were drawn from the harmonic phonons' own distribution of displacements, with zero-point motion. This is the rms force that the harmonic constants miss in them, as a share of the whole, at the first of 100, 300 and 600 K where it passes 40%. The test's supercell is smaller than the phonons', and has harmonic constants of its own. A large share need not shift an element's mean frequency much.

| T (K) | All atoms of S4 | O | Mg | Cu | Se |
| --- | --- | --- | --- | --- | --- |
| 600 | 36% | 37% | 43% | 41% | 34% |

Texture, absorption, anomalous scattering and diffuse scattering are left out. With the force constants interpolated between the supercell's own wave vectors, S4 has imaginary modes down to 0.23i THz, which are left out of any sum that meets them. At q = (0, −1/8, −1/8) in the conventional cell's reciprocal axes, interpolation gives 0.23i THz, and a supercell that holds that wave vector gives 0.35 THz. So that mode is an artefact of the interpolation. For Mg in S4 43% of the rms force isn't harmonic at 600 K, so that element's motion is rough from there. No separate long-range electric term is added to the phonons, so the splitting of longitudinal from transverse optical modes is missing at Γ and rough near it.

## Local structure and the atoms' vibrations of polymorph S4

The phonons here are calculated in the learned interatomic potential that was used for the structure search.

Total scattering and X-ray absorption fine structure see distances between atoms, blurred by vibration. Neighbours tend to move together, so the blur is less than their separate motions would give. For two atoms joined by the unit vector d, the mean square relative displacement is σ² = d·U₁·d + d·U₂·d − 2⟨(d·u₁)(d·u₂)⟩, where U is an atom's own mean square displacement and the last term is summed over all the phonons with their phases.

### Polymorph S4

The phonons are the learned potential's, from a supercell of 3192 atoms and a mesh of 8×6×6 wave vectors. Distances are those of its static structure, with no thermal expansion.

#### Near contacts

Each row is a set of contacts that symmetry makes equal, in the first shell of its two elements. Two elements are listed if their shortest distance is within 1.25 times the larger of their nearest-neighbour distances. A shell ends at the widest gap in their distances that begins within 1.35 times the shortest. σ² is in Å². The last column is the share of the two atoms' separate motion at 300 K that their moving together removes.

| Pair | Length (Å) | In the primitive cell | σ² at 20 K | σ² at 100 K | σ² at 200 K | σ² at 300 K | σ² at 450 K | σ² at 600 K | Correlation |
| --- | --- | --- | --- | --- | --- | --- | --- | --- | --- |
| Mg–O | 2.026 | 1 | 0.0037 | 0.0039 | 0.0047 | 0.0058 | 0.0077 | 0.0098 | 63% |
| Mg–O | 2.033 | 1 | 0.0041 | 0.0042 | 0.0050 | 0.0062 | 0.0084 | 0.0107 | 73% |
| Mg–O | 2.034 | 1 | 0.0039 | 0.0042 | 0.0052 | 0.0065 | 0.0088 | 0.0112 | 74% |
| Mg–O | 2.037 | 1 | 0.0037 | 0.0039 | 0.0045 | 0.0055 | 0.0073 | 0.0092 | 65% |
| Mg–O | 2.042 | 1 | 0.0039 | 0.0042 | 0.0051 | 0.0064 | 0.0087 | 0.0111 | 60% |
| Mg–O | 2.048 | 1 | 0.0041 | 0.0043 | 0.0050 | 0.0063 | 0.0084 | 0.0107 | 62% |
| Mg–O | 2.056 | 1 | 0.0042 | 0.0044 | 0.0052 | 0.0064 | 0.0086 | 0.0110 | 61% |
| Mg–O | 2.061 | 1 | 0.0040 | 0.0042 | 0.0049 | 0.0060 | 0.0079 | 0.0101 | 61% |
| Mg–O | 2.061 | 1 | 0.0041 | 0.0043 | 0.0051 | 0.0062 | 0.0083 | 0.0106 | 62% |
| Mg–O | 2.082 | 1 | 0.0042 | 0.0045 | 0.0053 | 0.0066 | 0.0089 | 0.0113 | 57% |
| Mg–O | 2.084 | 1 | 0.0045 | 0.0049 | 0.0062 | 0.0080 | 0.0110 | 0.0142 | 68% |
| Mg–O | 2.087 | 1 | 0.0043 | 0.0045 | 0.0054 | 0.0067 | 0.0090 | 0.0114 | 55% |
| Mg–O | 2.090 | 1 | 0.0048 | 0.0052 | 0.0067 | 0.0087 | 0.0120 | 0.0155 | 56% |
| Mg–O | 2.097 | 1 | 0.0044 | 0.0047 | 0.0056 | 0.0071 | 0.0096 | 0.0122 | 54% |
| Mg–O | 2.108 | 1 | 0.0045 | 0.0048 | 0.0061 | 0.0077 | 0.0106 | 0.0136 | 51% |
| Mg–O | 2.119 | 1 | 0.0045 | 0.0049 | 0.0061 | 0.0077 | 0.0105 | 0.0135 | 51% |
| Mg–O | 2.126 | 1 | 0.0049 | 0.0053 | 0.0069 | 0.0090 | 0.0125 | 0.0161 | 62% |
| Mg–O | 2.140 | 1 | 0.0050 | 0.0055 | 0.0071 | 0.0092 | 0.0128 | 0.0166 | 61% |
| Mg–O | 2.151 | 1 | 0.0049 | 0.0055 | 0.0073 | 0.0096 | 0.0134 | 0.0174 | 57% |
| Mg–O | 2.161 | 1 | 0.0053 | 0.0059 | 0.0079 | 0.0105 | 0.0147 | 0.0191 | 57% |
| Mg–O | 2.161 | 1 | 0.0049 | 0.0054 | 0.0069 | 0.0089 | 0.0123 | 0.0159 | 44% |
| Mg–O | 2.172 | 1 | 0.0053 | 0.0061 | 0.0083 | 0.0110 | 0.0155 | 0.0202 | 55% |
| Mg–O | 2.179 | 1 | 0.0053 | 0.0060 | 0.0082 | 0.0108 | 0.0152 | 0.0198 | 38% |
| Mg–O | 2.296 | 1 | 0.0067 | 0.0089 | 0.0138 | 0.0192 | 0.0278 | 0.0366 | 7% |
| Cu–O | 1.835 | 1 | 0.0023 | 0.0023 | 0.0025 | 0.0028 | 0.0035 | 0.0043 | 87% |
| Cu–O | 1.851 | 1 | 0.0023 | 0.0024 | 0.0025 | 0.0029 | 0.0036 | 0.0044 | 86% |
| Cu–O | 1.854 | 1 | 0.0024 | 0.0024 | 0.0026 | 0.0030 | 0.0038 | 0.0047 | 85% |
| Cu–O | 1.865 | 1 | 0.0024 | 0.0024 | 0.0027 | 0.0031 | 0.0038 | 0.0048 | 83% |
| Cu–O | 1.882 | 1 | 0.0025 | 0.0026 | 0.0029 | 0.0034 | 0.0044 | 0.0055 | 81% |
| Cu–O | 1.883 | 1 | 0.0027 | 0.0028 | 0.0031 | 0.0037 | 0.0048 | 0.0060 | 86% |
| Cu–O | 1.895 | 1 | 0.0026 | 0.0027 | 0.0030 | 0.0035 | 0.0044 | 0.0056 | 80% |
| Cu–O | 1.900 | 1 | 0.0026 | 0.0027 | 0.0030 | 0.0036 | 0.0046 | 0.0058 | 78% |
| Cu–O | 1.902 | 1 | 0.0026 | 0.0027 | 0.0032 | 0.0038 | 0.0049 | 0.0062 | 80% |
| Cu–O | 1.910 | 1 | 0.0027 | 0.0028 | 0.0031 | 0.0037 | 0.0049 | 0.0061 | 79% |
| Cu–O | 1.915 | 1 | 0.0027 | 0.0028 | 0.0032 | 0.0038 | 0.0050 | 0.0062 | 77% |
| Cu–O | 1.928 | 1 | 0.0029 | 0.0030 | 0.0034 | 0.0041 | 0.0054 | 0.0068 | 77% |
| Cu–O | 1.937 | 1 | 0.0029 | 0.0031 | 0.0036 | 0.0044 | 0.0058 | 0.0073 | 73% |
| Cu–O | 1.940 | 1 | 0.0030 | 0.0031 | 0.0036 | 0.0043 | 0.0057 | 0.0073 | 76% |
| Cu–O | 1.951 | 1 | 0.0030 | 0.0031 | 0.0036 | 0.0044 | 0.0059 | 0.0075 | 73% |
| Cu–O | 1.972 | 1 | 0.0032 | 0.0035 | 0.0042 | 0.0053 | 0.0072 | 0.0092 | 70% |
| Se–O | 1.634 | 1 | 0.0014 | 0.0014 | 0.0014 | 0.0015 | 0.0016 | 0.0018 | 90% |
| Se–O | 1.638 | 1 | 0.0014 | 0.0014 | 0.0014 | 0.0015 | 0.0016 | 0.0018 | 91% |
| Se–O | 1.644 | 1 | 0.0014 | 0.0014 | 0.0014 | 0.0015 | 0.0017 | 0.0019 | 91% |
| Se–O | 1.646 | 1 | 0.0014 | 0.0015 | 0.0015 | 0.0015 | 0.0017 | 0.0020 | 90% |
| Se–O | 1.651 | 1 | 0.0015 | 0.0015 | 0.0015 | 0.0015 | 0.0017 | 0.0019 | 89% |
| Se–O | 1.652 | 1 | 0.0015 | 0.0015 | 0.0015 | 0.0016 | 0.0017 | 0.0020 | 91% |
| Se–O | 1.652 | 1 | 0.0015 | 0.0015 | 0.0015 | 0.0016 | 0.0018 | 0.0020 | 89% |
| Se–O | 1.653 | 1 | 0.0015 | 0.0015 | 0.0015 | 0.0016 | 0.0018 | 0.0020 | 90% |
| Se–O | 1.661 | 1 | 0.0015 | 0.0015 | 0.0015 | 0.0016 | 0.0018 | 0.0021 | 89% |
| Se–O | 1.663 | 1 | 0.0015 | 0.0015 | 0.0016 | 0.0016 | 0.0018 | 0.0021 | 89% |
| Se–O | 1.666 | 1 | 0.0016 | 0.0016 | 0.0016 | 0.0017 | 0.0019 | 0.0022 | 94% |
| Se–O | 1.672 | 1 | 0.0015 | 0.0016 | 0.0016 | 0.0017 | 0.0019 | 0.0021 | 89% |
| Se–O | 1.676 | 1 | 0.0016 | 0.0016 | 0.0016 | 0.0017 | 0.0019 | 0.0022 | 92% |
| Se–O | 1.681 | 1 | 0.0016 | 0.0016 | 0.0016 | 0.0017 | 0.0019 | 0.0023 | 93% |
| Se–O | 1.684 | 1 | 0.0016 | 0.0016 | 0.0017 | 0.0017 | 0.0020 | 0.0023 | 92% |
| Se–O | 1.689 | 1 | 0.0016 | 0.0016 | 0.0016 | 0.0017 | 0.0019 | 0.0022 | 90% |
| Se–O | 1.691 | 1 | 0.0016 | 0.0016 | 0.0017 | 0.0018 | 0.0020 | 0.0023 | 90% |
| Se–O | 1.691 | 1 | 0.0016 | 0.0016 | 0.0016 | 0.0017 | 0.0020 | 0.0023 | 90% |
| Se–O | 1.691 | 1 | 0.0016 | 0.0016 | 0.0017 | 0.0018 | 0.0020 | 0.0023 | 89% |
| Se–O | 1.694 | 1 | 0.0016 | 0.0016 | 0.0016 | 0.0017 | 0.0020 | 0.0023 | 90% |
| Se–O | 1.701 | 1 | 0.0017 | 0.0017 | 0.0017 | 0.0018 | 0.0021 | 0.0024 | 90% |
| Se–O | 1.702 | 1 | 0.0017 | 0.0017 | 0.0017 | 0.0018 | 0.0021 | 0.0024 | 89% |
| Se–O | 1.705 | 1 | 0.0017 | 0.0017 | 0.0017 | 0.0018 | 0.0021 | 0.0024 | 88% |
| Se–O | 1.712 | 1 | 0.0017 | 0.0017 | 0.0018 | 0.0019 | 0.0021 | 0.0025 | 87% |
| Se–O | 1.713 | 1 | 0.0017 | 0.0017 | 0.0018 | 0.0019 | 0.0021 | 0.0025 | 89% |
| Se–O | 1.717 | 1 | 0.0018 | 0.0018 | 0.0018 | 0.0019 | 0.0022 | 0.0026 | 86% |
| Se–O | 1.720 | 1 | 0.0018 | 0.0018 | 0.0018 | 0.0019 | 0.0022 | 0.0026 | 86% |
| Se–O | 1.723 | 1 | 0.0018 | 0.0018 | 0.0018 | 0.0019 | 0.0022 | 0.0026 | 88% |
| Se–O | 1.799 | 1 | 0.0023 | 0.0023 | 0.0024 | 0.0027 | 0.0034 | 0.0042 | 86% |
| Se–O | 1.799 | 1 | 0.0022 | 0.0023 | 0.0024 | 0.0028 | 0.0034 | 0.0042 | 85% |
| Se–O | 1.812 | 1 | 0.0023 | 0.0023 | 0.0025 | 0.0028 | 0.0035 | 0.0044 | 84% |
| Se–O | 1.826 | 1 | 0.0024 | 0.0024 | 0.0026 | 0.0030 | 0.0037 | 0.0046 | 85% |
| Se–O | 1.833 | 1 | 0.0024 | 0.0024 | 0.0026 | 0.0030 | 0.0039 | 0.0048 | 84% |
| Se–O | 1.846 | 1 | 0.0024 | 0.0025 | 0.0027 | 0.0031 | 0.0040 | 0.0050 | 83% |
| Se–O | 1.890 | 1 | 0.0027 | 0.0028 | 0.0032 | 0.0039 | 0.0050 | 0.0064 | 79% |
| Se–O | 1.897 | 1 | 0.0028 | 0.0029 | 0.0033 | 0.0040 | 0.0052 | 0.0066 | 79% |

Where a shell is narrow, a measurement sees its thermal σ² and the static variance of its lengths added together. By kind, and split at any gap of over 0.2 Å, these are:

| Pair | Contacts in the primitive cell | Mean length (Å) | Static variance (Å²) | Thermal σ² at 20 K (Å²) | At 300 K | Range of lengths (Å) | Range of σ² at 300 K |
| --- | --- | --- | --- | --- | --- | --- | --- |
| Mg–O | 24 | 2.102 | 0.0039 | 0.0045 | 0.0082 | 2.026 to 2.296 | 0.0055 to 0.0192 |
| Cu–O | 16 | 1.901 | 0.0014 | 0.0027 | 0.0037 | 1.835 to 1.972 | 0.0028 to 0.0053 |
| Se–O | 36 | 1.715 | 0.0052 | 0.0018 | 0.0020 | 1.634 to 1.897 | 0.0015 to 0.0040 |

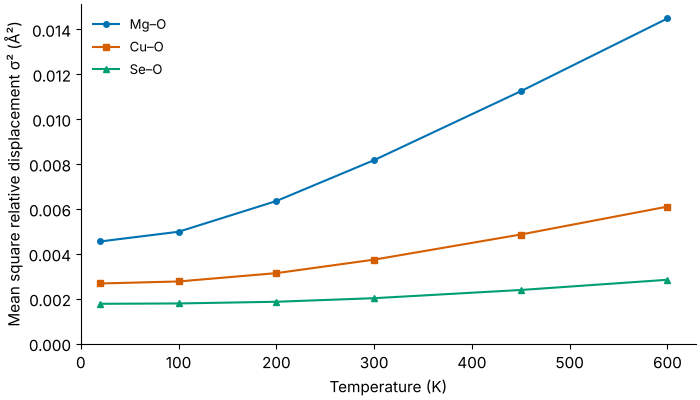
The mean σ² of each kind of near contact in S4. A stiff bond has a small value that rises slowly.

#### Pair distribution

Every pair within 13.5 Å adds a Gaussian of variance σ² at its distance. With ρᵢⱼ(r) the pairs of two elements per Å and per atom, each counted from both of its atoms, ρ the atoms per Å³ and w an element's weight, G(r) = Σ wᵢ·wⱼ·ρᵢⱼ(r)/(⟨w⟩²·r) − 4πr·ρ. Here ρ = 1/13.561. For X-rays w is taken as the atomic number, and for neutrons it is the natural element's scattering length in pymatgen's table. At 300 K, in 1/Å²:

| r (Å) | X-rays | neutrons |
| --- | --- | --- |
| 1.20 | −1.11 | −1.11 |
| 1.30 | −1.20 | −1.20 |
| 1.40 | −1.30 | −1.30 |
| 1.50 | −1.39 | −1.39 |
| 1.60 | −0.13 | 0.06 |
| 1.70 | 2.60 | 3.19 |
| 1.80 | −0.04 | 0.28 |
| 1.90 | 0.18 | 0.74 |
| 2.00 | −0.91 | −0.29 |
| 2.10 | −1.34 | −0.69 |
| 2.20 | −1.69 | −1.35 |
| 2.30 | −1.93 | −1.80 |
| 2.40 | −1.99 | −1.91 |
| 2.50 | −1.77 | −1.34 |
| 2.60 | −1.16 | 0.19 |
| 2.70 | −1.00 | 0.11 |
| 2.80 | −1.07 | −0.51 |
| 2.90 | −0.44 | −0.17 |
| 3.00 | 1.04 | 0.62 |
| 3.10 | 2.02 | 1.03 |
| 3.20 | 2.03 | 0.94 |
| 3.30 | 0.79 | 0.35 |
| 3.40 | 0.38 | 0.15 |
| 3.50 | 0.87 | 0.30 |
| 3.60 | 1.46 | 0.45 |
| 3.70 | 1.79 | 0.56 |
| 3.80 | 1.60 | 0.51 |
| 3.90 | 0.94 | 0.24 |
| 4.00 | 0.10 | −0.04 |
| 4.10 | −0.37 | 0.01 |
| 4.20 | −0.31 | 0.29 |
| 4.30 | −0.20 | 0.38 |
| 4.40 | −0.31 | 0.20 |
| 4.50 | −0.60 | −0.17 |
| 4.60 | −0.78 | −0.42 |
| 4.70 | −0.76 | −0.47 |
| 4.80 | −0.57 | −0.32 |
| 4.90 | −0.18 | 0.07 |
| 5.00 | 0.16 | 0.51 |
| 5.10 | 0.13 | 0.65 |
| 5.20 | −0.23 | 0.38 |
| 5.30 | −0.55 | 0.02 |
| 5.40 | −0.66 | −0.23 |
| 5.50 | −0.65 | −0.40 |
| 5.60 | −0.75 | −0.68 |
| 5.70 | −0.80 | −0.91 |
| 5.80 | −0.47 | −0.86 |
| 5.90 | 0.25 | −0.49 |
| 6.00 | 0.79 | −0.05 |
| 6.10 | 0.87 | 0.24 |
| 6.20 | 0.73 | 0.32 |
| 6.30 | 0.47 | 0.22 |
| 6.40 | 0.30 | 0.08 |
| 6.50 | 0.16 | −0.03 |
| 6.60 | 0.10 | −0.04 |
| 6.70 | 0.28 | 0.08 |
| 6.80 | 0.48 | 0.18 |
| 6.90 | 0.20 | 0.05 |
| 7.00 | −0.39 | −0.20 |
| 7.10 | −0.73 | −0.32 |
| 7.20 | −0.78 | −0.25 |
| 7.30 | −0.65 | −0.08 |
| 7.40 | −0.36 | 0.17 |
| 7.50 | 0.06 | 0.52 |
| 7.60 | 0.43 | 0.82 |
| 7.70 | 0.57 | 0.89 |
| 7.80 | 0.48 | 0.67 |
| 7.90 | 0.34 | 0.36 |
| 8.00 | 0.31 | 0.12 |

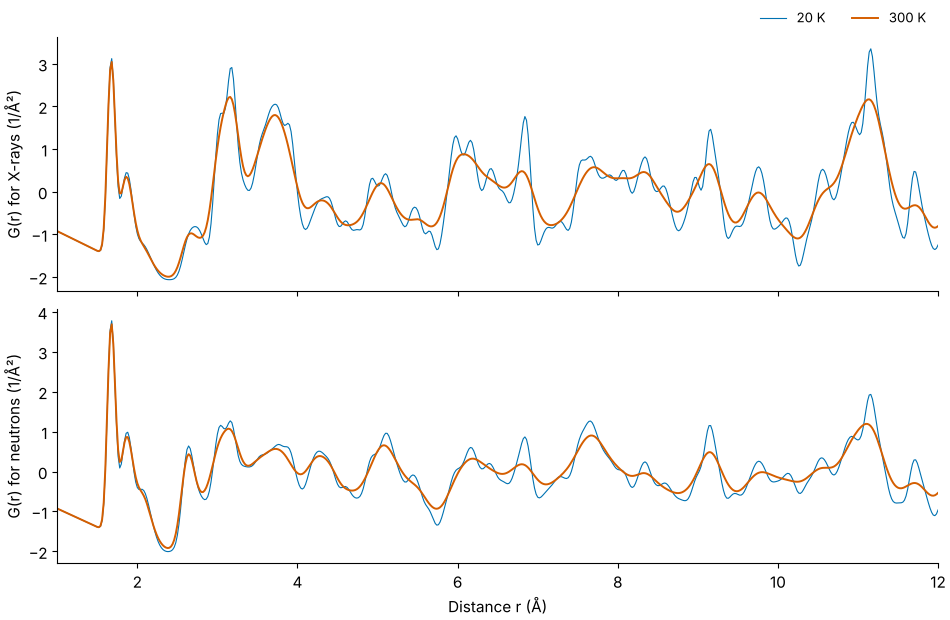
The reduced pair distribution function of S4 at 20 and 300 K, weighted for X-rays and for neutrons. The peaks' widths come from harmonic vibration alone, with no instrument's blur.

#### Kinetic energies and isotopes

An atom's kinetic energy K is half of its share of every mode's energy, and its mean force constant is its mass times its mean square angular frequency. K exceeds the classical 3kT/2 by an amount that, when hot, goes as the force constant over the mass, so among one element's sites the stiffest draws the heavy isotopes most. Modes too soft to count elsewhere are given their classical energy here. For a nominal isotope one unit heavier than the element's mean mass m, whether or not it has one, ln β = (K/kT − 3/2)/(m + 1), to first order in the mass. For the first site below at 300 K that is (57.402/25.852 − 1.5)/(16.00 + 1) = 42.38×10⁻³. Between two phases at equilibrium the difference of their 1000 ln β is the vibrational part of the fractionation, per thousand. In the heaviest elements the nucleus's size matters more.

| Element | Atoms | Nearest neighbour (Å) | K at 20 K (meV) | K at 300 K | K at 600 K | Force constant (N/m) | 1000 ln β at 300 K | At 600 K |
| --- | --- | --- | --- | --- | --- | --- | --- | --- |
| O | 1 | 1.681 | 44.151 | 57.402 | 88.030 | 279 | 42.38 | 11.92 |
| O | 1 | 1.684 | 44.523 | 57.285 | 87.902 | 274 | 42.11 | 11.77 |
| O | 1 | 1.666 | 37.861 | 53.908 | 86.088 | 227 | 34.43 | 9.71 |
| O | 1 | 1.676 | 42.153 | 56.295 | 87.414 | 262 | 39.86 | 11.22 |
| O | 1 | 1.702 | 41.821 | 55.752 | 87.041 | 252 | 38.63 | 10.79 |
| O | 1 | 1.646 | 41.010 | 56.343 | 87.684 | 273 | 39.97 | 11.52 |
| O | 1 | 1.691 | 42.192 | 55.861 | 87.102 | 253 | 38.87 | 10.86 |
| O | 1 | 1.634 | 41.068 | 56.656 | 87.952 | 282 | 40.68 | 11.83 |
| O | 1 | 1.638 | 39.265 | 56.082 | 87.669 | 274 | 39.38 | 11.51 |
| O | 1 | 1.691 | 42.695 | 56.574 | 87.574 | 267 | 40.50 | 11.40 |
| O | 1 | 1.691 | 42.551 | 56.082 | 87.232 | 257 | 39.38 | 11.01 |
| O | 1 | 1.701 | 41.555 | 55.429 | 86.833 | 246 | 37.89 | 10.55 |
| O | 1 | 1.651 | 40.069 | 55.600 | 87.220 | 260 | 38.28 | 10.99 |
| O | 1 | 1.672 | 41.400 | 55.690 | 87.125 | 255 | 38.48 | 10.89 |
| O | 1 | 1.653 | 40.240 | 55.412 | 87.049 | 255 | 37.85 | 10.80 |
| O | 1 | 1.652 | 40.261 | 56.021 | 87.494 | 268 | 39.24 | 11.31 |
| O | 1 | 1.689 | 44.101 | 56.881 | 87.677 | 269 | 41.19 | 11.52 |
| O | 1 | 1.713 | 45.418 | 57.729 | 88.100 | 279 | 43.12 | 12.00 |
| O | 1 | 1.720 | 43.332 | 56.118 | 87.152 | 253 | 39.46 | 10.92 |
| O | 1 | 1.717 | 44.172 | 56.408 | 87.288 | 257 | 40.12 | 11.07 |
| O | 1 | 1.644 | 41.461 | 56.609 | 87.847 | 278 | 40.57 | 11.71 |
| O | 1 | 1.663 | 39.445 | 55.271 | 86.997 | 254 | 37.53 | 10.74 |
| O | 1 | 1.652 | 38.283 | 54.375 | 86.457 | 239 | 35.49 | 10.13 |
| O | 1 | 1.661 | 39.820 | 55.063 | 86.821 | 248 | 37.06 | 10.54 |
| O | 1 | 1.826 | 38.381 | 52.847 | 85.193 | 200 | 32.02 | 8.69 |
| O | 1 | 1.799 | 37.113 | 52.021 | 84.720 | 187 | 30.13 | 8.15 |
| O | 1 | 1.799 | 37.333 | 52.158 | 84.805 | 190 | 30.45 | 8.25 |
| O | 1 | 1.812 | 38.100 | 52.805 | 85.180 | 200 | 31.92 | 8.67 |
| O | 1 | 1.712 | 42.945 | 56.013 | 87.118 | 253 | 39.22 | 10.88 |
| O | 1 | 1.694 | 44.006 | 57.370 | 88.012 | 278 | 42.31 | 11.90 |
| O | 1 | 1.723 | 44.605 | 57.163 | 87.755 | 269 | 41.84 | 11.60 |
| O | 1 | 1.705 | 44.008 | 56.685 | 87.516 | 264 | 40.75 | 11.33 |
| Mg | 1 | 2.033 | 26.214 | 45.146 | 80.856 | 129 | 9.73 | 2.52 |
| Mg | 1 | 2.026 | 27.528 | 45.687 | 81.143 | 140 | 10.56 | 2.74 |
| Mg | 1 | 2.037 | 27.441 | 45.618 | 81.105 | 139 | 10.46 | 2.71 |
| Mg | 1 | 2.034 | 28.229 | 45.982 | 81.296 | 146 | 11.01 | 2.86 |
| Cu | 1 | 1.928 | 12.634 | 40.825 | 78.614 | 108 | 1.23 | 0.32 |
| Cu | 1 | 1.882 | 13.712 | 41.416 | 78.938 | 142 | 1.58 | 0.41 |
| Cu | 1 | 1.900 | 13.146 | 41.094 | 78.762 | 123 | 1.39 | 0.36 |
| Cu | 1 | 1.854 | 14.779 | 41.878 | 79.196 | 169 | 1.86 | 0.49 |
| Cu | 1 | 1.910 | 12.521 | 40.960 | 78.692 | 116 | 1.31 | 0.34 |
| Cu | 1 | 1.915 | 12.107 | 40.847 | 78.631 | 110 | 1.24 | 0.32 |
| Cu | 1 | 1.835 | 15.024 | 42.076 | 79.309 | 181 | 1.98 | 0.53 |
| Cu | 1 | 1.883 | 13.622 | 41.423 | 78.942 | 142 | 1.59 | 0.42 |
| Se | 1 | 1.638 | 23.529 | 46.404 | 81.842 | 564 | 3.69 | 1.04 |
| Se | 1 | 1.652 | 23.395 | 46.352 | 81.769 | 551 | 3.66 | 1.02 |
| Se | 1 | 1.661 | 23.463 | 46.227 | 81.688 | 540 | 3.60 | 1.00 |
| Se | 1 | 1.644 | 23.661 | 46.445 | 81.834 | 561 | 3.71 | 1.03 |
| Se | 1 | 1.646 | 23.711 | 46.487 | 81.870 | 566 | 3.73 | 1.04 |
| Se | 1 | 1.651 | 23.803 | 46.407 | 81.794 | 554 | 3.69 | 1.02 |
| Se | 1 | 1.634 | 23.231 | 46.477 | 81.909 | 575 | 3.72 | 1.05 |
| Se | 1 | 1.653 | 23.642 | 46.323 | 81.748 | 548 | 3.65 | 1.01 |
| Se | 1 | 1.676 | 25.319 | 47.031 | 82.126 | 597 | 3.99 | 1.11 |
| Se | 1 | 1.666 | 24.572 | 46.828 | 82.010 | 581 | 3.89 | 1.08 |
| Se | 1 | 1.684 | 25.361 | 46.896 | 82.030 | 583 | 3.93 | 1.08 |
| Se | 1 | 1.681 | 25.377 | 47.114 | 82.177 | 603 | 4.03 | 1.12 |

### Limits

As a test, six supercells were drawn from the harmonic phonons' own distribution of displacements, with zero-point motion. This is the rms force that the harmonic constants miss in them, as a share of the whole, at the first of 100, 300 and 600 K where it passes 40%. The test's supercell is smaller than the phonons', and has harmonic constants of its own. A large share need not shift an element's mean frequency much.

| T (K) | All atoms of S4 | O | Mg | Cu | Se |
| --- | --- | --- | --- | --- | --- |
| 600 | 36% | 37% | 43% | 41% | 34% |

The motion is harmonic, so the peaks are symmetric. These values have no error bar of their own. With the force constants interpolated between the supercell's own wave vectors, S4 has imaginary modes down to 0.23i THz, which are left out of any sum that meets them. At q = (0, −1/8, −1/8) in the conventional cell's reciprocal axes, interpolation gives 0.23i THz, and a supercell that holds that wave vector gives 0.35 THz. So that mode is an artefact of the interpolation. For Mg in S4 43% of the rms force isn't harmonic at 600 K, so that element's motion is rough from there. No separate long-range electric term is added to the phonons, so the splitting of longitudinal from transverse optical modes is missing at Γ and rough near it.

## Optical properties of MgCu2Se3O8 in polymorph S4

It is one ordered structure, in space group P1.

#### Set-up

The cell has 56 atoms, and these vectors in Å, which fix the axes x, y and z and all fractional coordinates: a₁ = (6.7951, -0.0088, 0.0143); a₂ = (-0.4553, 9.1246, -0.0113); a₃ = (-0.0228, -0.3133, 12.0995). The ground state is that of r²SCAN+rVV10 in VASP, at 600 eV on a 3×2×2 mesh, with 360 valence electrons.

```
       N       E                     dE             d eps       ncg     rms          rms(c)
DAV:   1    -0.515050414708E+03   -0.51505E+03   -0.76668E+00  5024   0.179E+01    0.485E+00
DAV:   2    -0.515074612075E+03   -0.24197E-01   -0.20520E+00  4592   0.135E+01    0.378E+00
DAV:   3    -0.515004178284E+03    0.70434E-01   -0.44251E-01  4520   0.679E+00    0.111E+00
DAV:   4    -0.515015833194E+03   -0.11655E-01   -0.15952E-01  6248   0.215E+00    0.950E-01
DAV:   5    -0.515017193589E+03   -0.13604E-02   -0.38168E-02  4736   0.127E+00    0.476E-01
DAV:   6    -0.515018474284E+03   -0.12807E-02   -0.18613E-02  5352   0.761E-01    0.274E-01
DAV:   7    -0.515018635309E+03   -0.16103E-03   -0.35549E-03  4488   0.446E-01    0.158E-01
DAV:   8    -0.515018769906E+03   -0.13460E-03   -0.19864E-03  5960   0.219E-01    0.588E-02
DAV:   9    -0.515018797920E+03   -0.28014E-04   -0.22068E-04  3656   0.775E-02    0.382E-02
DAV:  10    -0.515018809363E+03   -0.11443E-04   -0.55558E-05  2840   0.510E-02
   1 F= -.51501881E+03 E0= -.51501881E+03  d E =-.182322E-23
```

Its density was then held while many empty bands were found on other meshes. ε₂ is the sum of the squared dipoles of all the vertical transitions at each energy, integrated by tetrahedra, and ε₁ follows from it by the Kramers–Kronig relation. This treats electrons and holes as independent, so it has no excitons, no local fields and no transitions that need a phonon. These are the optical run's main settings.

```
ENCUT = 600
NBANDS = 395
ISMEAR = -5
SIGMA = 0.03
METAGGA = R2SCAN
LUSE_VDW = True
BPARAM = 11.95
CPARAM = 0.0093
ICHARG = 11
LOPTICS = True
OMEGAMAX = 120
NEDOS = 12001
CSHIFT = 1e-06
```

#### Convergence

On the 3×2×2 mesh VASP's real part begins with the static tensor:

```
  frequency dependent      REAL DIELECTRIC FUNCTION (independent particle, no local field effects) density-density
     E(ev)        X           Y           Z          XY          YZ          ZX
    0.000000    4.144985    4.411871    4.760123   -0.063501    0.009536   -0.027469
```

On the 4×3×2 mesh VASP's real part begins with the static tensor:

```
  frequency dependent      REAL DIELECTRIC FUNCTION (independent particle, no local field effects) density-density
     E(ev)        X           Y           Z          XY          YZ          ZX
    0.000000    4.146839    4.417641    4.763049   -0.063409    0.009513   -0.027112
```

| Mesh | Distinct points | Bands | Complete to (eV) | Least direct gap (eV) | ε₁(0) along x | Along y | Along z | Mean |
| --- | --- | --- | --- | --- | --- | --- | --- | --- |
| 3×2×2 | 8 | 400 | 22.69 | 1.811 | 4.145 | 4.412 | 4.760 | 4.439 |
| 4×3×2 | 14 | 400 | 22.71 | 1.811 | 4.147 | 4.418 | 4.763 | 4.442 |

A run is complete up to its top band's lowest level, measured from the valence top. VASP rounds the number of bands up to suit its processors, so two meshes can have unlike numbers. The finer mesh is the one used from here on. As a check, the static limit was also summed directly from the dipoles at the mesh's points, as ε = 1 + (8π e²/V) Σ w r²/ΔE, where r² is the squared dipole as a mean over x, y and z, with e² = 14.400 eV Å, V = 750.14 Å³ and w each point's weight with its spins. That gives 4.436, against 4.442 from VASP. Up to 20 eV, where both runs are complete, this sum is 4.310 on the coarser mesh and 4.310 on the finer. The table shows how this sum and the oscillator strengths build up with the transitions' energy.

| Up to (eV) | ε₁(0) so far | Electrons' worth of strength |
| --- | --- | --- |
| 2 | 1.003 | 0.01 |
| 3 | 1.166 | 0.64 |
| 4 | 1.557 | 3.28 |
| 5 | 1.914 | 7.27 |
| 6 | 2.285 | 13.40 |
| 7 | 2.707 | 23.11 |
| 8 | 3.027 | 32.83 |
| 9 | 3.246 | 41.39 |
| 10 | 3.410 | 49.43 |
| 12 | 3.726 | 70.24 |
| 14 | 3.944 | 90.12 |
| 16 | 4.105 | 109.82 |
| 18 | 4.226 | 128.71 |
| 20 | 4.310 | 145.08 |
| 22 | 4.364 | 157.81 |
| 24 | 4.399 | 167.82 |
| 26 | 4.419 | 174.66 |
| 28 | 4.428 | 178.41 |
| 30 | 4.432 | 180.09 |
| all | 4.436 | 183.05 |

A complete set of bands would give about the cell's 360 electrons, so 177 are missing, all in transitions above 22.71 eV. One electron's strength at the energy ΔE adds (4π e² ħ²/mV)/ΔE² = 1.84 eV²/ΔE² to the static permittivity. So the permittivity here is too low, by at most 177 × 1.84/22.71² = 0.63, and by less as far as those transitions lie higher.

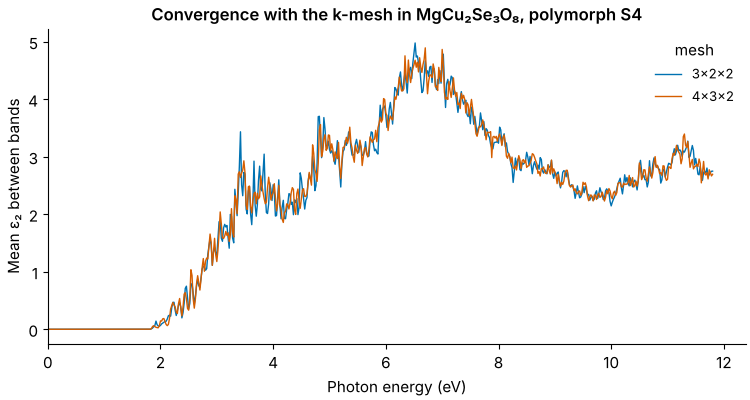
The mean ε₂ of transitions between bands on each k-mesh, as calculated, with no shift and no further smoothing.

#### The gap

The band edges were sought on the finer mesh and in a further run at the held density, at Γ and at the band edges' own points. These are VASP's levels in eV round the gap, where the edges and the least direct gap lie.

```
 k-point     2 :       0.5000    0.3333    0.5000
  band No.  band energies     occupation
    179       3.6534      2.00000
    180       3.8923      2.00000
    181       5.9302      0.00000
    182       5.9539      0.00000
 k-point     1 :       0.0000    0.0000    0.0000
  band No.  band energies     occupation
    179       3.7120      2.00000
    180       3.8651      2.00000
    181       5.6759      0.00000
    182       5.9119      0.00000
```

So r²SCAN+rVV10 has the valence top at (0.5, 0.333, 0.5) and the conduction bottom at Γ, and its gap is 5.6759 − 3.8923 = 1.784 eV. The least direct gap is 1.811 eV, at Γ.

A semilocal functional tends to make gaps too narrow, so the levels were calculated again in the hybrid HSE06. A gap needs fewer k-points than a spectrum does. It was run at 500 eV on a 3×2×2 mesh, with the band edges' own points added at no weight where the mesh lacks them. r²SCAN was run first with the same settings and no rVV10, to give the starting orbitals and a gap to compare with.

```
 k-point     8 :       0.3333    0.5000    0.5000
  band No.  band energies     occupation
    179       3.7023      2.00000
    180       3.9293      2.00000
    181       5.8544      0.00000
    182       5.9693      0.00000
 k-point     1 :       0.0000    0.0000    0.0000
  band No.  band energies     occupation
    179       3.7404      2.00000
    180       3.8938      2.00000
    181       5.7036      0.00000
    182       5.9437      0.00000
```

Its gap is 5.7036 − 3.9293 = 1.774 eV, and its least direct gap among these few points 1.810 eV. The hybrid then took these settings and cycles.

```
ENCUT = 500
NBANDS = 216
GGA = PE
LHFCALC = True
HFSCREEN = 0.20787
PRECFOCK = Fast
```

```
       N       E                     dE             d eps       ncg     rms          rms(c)
DAV:   1    -0.368637647437E+03   -0.36864E+03   -0.56352E+00  6208   0.141E+01    0.324E+00
DAV:   2    -0.368648696753E+03   -0.11049E-01   -0.17953E+00  4696   0.105E+01    0.367E+00
DAV:   3    -0.368646050050E+03    0.26467E-02   -0.41260E-01  6928   0.281E+00    0.323E+00
DAV:   4    -0.368642358405E+03    0.36916E-02   -0.47027E-02  5144   0.925E-01    0.251E+00
DAV:   5    -0.368636089586E+03    0.62688E-02   -0.12960E-02  4800   0.632E-01    0.168E+00
DAV:   6    -0.368633505081E+03    0.25845E-02   -0.41865E-03  3904   0.248E-01    0.116E+00
DAV:   7    -0.368632107334E+03    0.13977E-02   -0.11619E-03  2632   0.161E-01    0.869E-01
DAV:   8    -0.368631379651E+03    0.72768E-03   -0.10747E-03  2384   0.140E-01    0.638E-01
DAV:   9    -0.368631027584E+03    0.35207E-03   -0.76758E-04  2392   0.123E-01
   1 F= -.36863103E+03 E0= -.36863103E+03  d E =-.130283E-22
```

These are its levels at every point that was run.

```
 k-point     1 :       0.0000    0.0000    0.0000
  band No.  band energies     occupation
    179       2.8961      2.00000
    180       3.0094      2.00000
    181       6.0508      0.00000
    182       6.3114      0.00000
 k-point     2 :       0.3333    0.0000    0.0000
  band No.  band energies     occupation
    179       2.8450      2.00000
    180       3.0062      2.00000
    181       6.1486      0.00000
    182       6.3981      0.00000
 k-point     3 :       0.0000    0.5000    0.0000
  band No.  band energies     occupation
    179       2.8862      2.00000
    180       3.0465      2.00000
    181       6.1505      0.00000
    182       6.2016      0.00000
 k-point     4 :       0.3333    0.5000    0.0000
  band No.  band energies     occupation
    179       2.8414      2.00000
    180       3.0441      2.00000
    181       6.1852      0.00000
    182       6.2454      0.00000
 k-point     5 :       0.0000    0.0000    0.5000
  band No.  band energies     occupation
    179       2.8920      2.00000
    180       3.0138      2.00000
    181       6.1551      0.00000
    182       6.2348      0.00000
 k-point     6 :       0.3333    0.0000    0.5000
  band No.  band energies     occupation
    179       2.8449      2.00000
    180       3.0104      2.00000
    181       6.2406      0.00000
    182       6.2949      0.00000
 k-point     7 :       0.0000    0.5000    0.5000
  band No.  band energies     occupation
    179       2.9026      2.00000
    180       3.0454      2.00000
    181       6.1311      0.00000
    182       6.2934      0.00000
 k-point     8 :       0.3333    0.5000    0.5000
  band No.  band energies     occupation
    179       2.8440      2.00000
    180       3.0509      2.00000
    181       6.2042      0.00000
    182       6.3407      0.00000
 k-point     9 :       0.5000    0.3333    0.5000
  band No.  band energies     occupation
    179       2.8150      2.00000
    180       3.0415      2.00000
    181       6.3111      0.00000
    182       6.3535      0.00000
```

The valence top lies at (0.333, 0.5, 0.5) and the conduction bottom at Γ, so the gap is 6.0508 − 3.0509 = 3.000 eV. Among these points the least direct gap is 3.041 eV, at Γ. At the same settings the hybrid thus changes the gap by +1.226 eV. Those settings, with no rVV10, a lower cutoff and fewer points, take the gap from r²SCAN+rVV10's 1.784 to 1.774 eV, which no error bar here covers. Against the gap of the spectrum's own bands, HSE06's lies 2.9999 − 1.7836 = 1.2163 eV higher. Moving all their empty levels up by that puts their least direct gap at 1.811 + 1.216 = 3.03 eV.

For an error bar both were run again on a 2×2×1 mesh. First r²SCAN, then HSE06:

```
 k-point     3 :       0.0000    0.5000    0.0000
  band No.  band energies     occupation
    179       3.7250      2.00000
    180       3.9258      2.00000
    181       5.8097      0.00000
    182       5.8364      0.00000
 k-point     1 :       0.0000    0.0000    0.0000
  band No.  band energies     occupation
    179       3.7373      2.00000
    180       3.8932      2.00000
    181       5.7040      0.00000
    182       5.9443      0.00000
```

```
 k-point     3 :       0.0000    0.5000    0.0000
  band No.  band energies     occupation
    179       2.8844      2.00000
    180       3.0457      2.00000
    181       6.1522      0.00000
    182       6.2031      0.00000
 k-point     1 :       0.0000    0.0000    0.0000
  band No.  band energies     occupation
    179       2.8943      2.00000
    180       3.0085      2.00000
    181       6.0526      0.00000
    182       6.3125      0.00000
```

Here the gaps are 5.7040 − 3.9258 = 1.778 eV and 6.0526 − 3.0457 = 3.007 eV, so the hybrid's change is +1.229 eV. HSE06's gaps on the two meshes differ by |2.9999 − 3.0069| = 0.0070 eV.

Heavy atoms' orbitals make up part of the band edges, so r²SCAN was also run with spinors and spin–orbit coupling, self-consistently on a 2×2×1 mesh with the band edges' own points added. Without the coupling it gave edges that are already printed above. These are the edges with it, where each level holds one electron.

```
 k-point     3 :       0.0000    0.5000    0.0000
  band No.  band energies     occupation
    357       3.7349      1.00000
    358       3.7349      1.00000
    359       3.9351      1.00000
    360       3.9351      1.00000
    361       5.8045      0.00000
    362       5.8045      0.00000
    363       5.8311      0.00000
    364       5.8311      0.00000
 k-point     1 :       0.0000    0.0000    0.0000
  band No.  band energies     occupation
    357       3.7469      1.00000
    358       3.7469      1.00000
    359       3.9030      1.00000
    360       3.9030      1.00000
    361       5.7002      0.00000
    362       5.7002      0.00000
    363       5.9367      0.00000
    364       5.9367      0.00000
```

The gap goes from 5.7040 − 3.9258 = 1.778 eV to 5.7002 − 3.9351 = 1.765 eV, a change of -0.013 eV. Added to HSE06's gap, that gives 2.99 eV. The spectrum below leaves the coupling out.

#### Which transitions are allowed

A transition's oscillator strength along an axis is f = ΔE |r|² / (ħ²/2m), with r the dipole between its two states, read from VASP's file WAVEDER. It is added up over degenerate levels, for one spin. ħ²/2m is 3.810 eV Å². Here and below, physical constants are CODATA's. V1 is the highest filled band and C1 the lowest empty one. Here a transition counts as allowed if f reaches 0.05 along some axis, as forbidden if it stays under 0.001, and as weak in between. These are the lowest at the points of the further run, among those from at most the 11 highest filled bands to at most the 7 lowest empty ones, with r²SCAN+rVV10's own energies.

At Γ:

| ΔE (eV) | From | To | r² along x, y, z (Å²) | f along x | f along y | f along z | Kind |
| --- | --- | --- | --- | --- | --- | --- | --- |
| 1.811 | V1 (Cu d 83% and O p 10%) | C1 (Se p 47% and O p 35%) | 0.0089, 0.0001, 0.0005 | 0.0042 | 0.0000 | 0.0003 | weak |
| 1.964 | V2 (Cu d 81% and O p 11%) | C1 (Se p 47% and O p 35%) | 0.0041, 0.0249, 0.0104 | 0.0021 | 0.0128 | 0.0053 | weak |
| 2.047 | V1 (Cu d 83% and O p 10%) | C2 (O p 41% and Se p 37%) | 0.0054, 0.0007, 0.0002 | 0.0029 | 0.0004 | 0.0001 | weak |
| 2.112 | V3 (Cu d 82%) | C1 (Se p 47% and O p 35%) | 0.0317, 0.0029, 0.0011 | 0.0176 | 0.0016 | 0.0006 | weak |
| 2.136 | V4 (Cu d 80% and O p 10%) | C1 (Se p 47% and O p 35%) | 0.0024, 0.0001, 0.0044 | 0.0013 | 0.0001 | 0.0025 | weak |
| 2.188 | V1 (Cu d 83% and O p 10%) | C3 (Se p 41% and O p 29%) | 0.0142, 0.0096, 0.0000 | 0.0081 | 0.0055 | 0.0000 | weak |
| 2.200 | V2 (Cu d 81% and O p 11%) | C2 (O p 41% and Se p 37%) | 0.0041, 0.0367, 0.0014 | 0.0024 | 0.0212 | 0.0008 | weak |
| 2.296 | V1 (Cu d 83% and O p 10%) | C4 (Se p 38% and O p 32%) | 0.0245, 0.0007, 0.0040 | 0.0147 | 0.0004 | 0.0024 | weak |
| 2.341 | V2 (Cu d 81% and O p 11%) | C3 (Se p 41% and O p 29%) | 0.0001, 0.0029, 0.0032 | 0.0001 | 0.0018 | 0.0020 | weak |
| 2.343 | V5 (Cu d 82%) | C1 (Se p 47% and O p 35%) | 0.0016, 0.0031, 0.0509 | 0.0010 | 0.0019 | 0.0313 | weak |
| 2.348 | V3 (Cu d 82%) | C2 (O p 41% and Se p 37%) | 0.0000, 0.0006, 0.0001 | 0.0000 | 0.0003 | 0.0001 | forbidden |
| 2.372 | V4 (Cu d 80% and O p 10%) | C2 (O p 41% and Se p 37%) | 0.0085, 0.0006, 0.0025 | 0.0053 | 0.0004 | 0.0015 | weak |

At (0.5, 0.333, 0.5):

| ΔE (eV) | From | To | r² along x, y, z (Å²) | f along x | f along y | f along z | Kind |
| --- | --- | --- | --- | --- | --- | --- | --- |
| 2.038 | V1 (Cu d 82% and O p 11%) | C1 (Se p 43% and O p 40%) | 0.0022, 0.0019, 0.0037 | 0.0012 | 0.0010 | 0.0020 | weak |
| 2.062 | V1 (Cu d 82% and O p 11%) | C2 (Se p 43% and O p 39%) | 0.0042, 0.0067, 0.0023 | 0.0023 | 0.0036 | 0.0013 | weak |
| 2.112 | V1 (Cu d 82% and O p 11%) | C3 (O p 38% and Se p 38%) | 0.0062, 0.0036, 0.0193 | 0.0034 | 0.0020 | 0.0107 | weak |
| 2.277 | V2 (Cu d 82% and O p 11%) | C1 (Se p 43% and O p 40%) | 0.0050, 0.0062, 0.0037 | 0.0030 | 0.0037 | 0.0022 | weak |
| 2.300 | V2 (Cu d 82% and O p 11%) | C2 (Se p 43% and O p 39%) | 0.0017, 0.0076, 0.0063 | 0.0010 | 0.0046 | 0.0038 | weak |
| 2.305 | V1 (Cu d 82% and O p 11%) | C4 (Se p 42% and O p 39%) | 0.0034, 0.0007, 0.0103 | 0.0021 | 0.0004 | 0.0063 | weak |
| 2.328 | V3 (Cu d 83%) | C1 (Se p 43% and O p 40%) | 0.0021, 0.0050, 0.0063 | 0.0013 | 0.0031 | 0.0039 | weak |
| 2.351 | V2 (Cu d 82% and O p 11%) | C3 (O p 38% and Se p 38%) | 0.0060, 0.0001, 0.0029 | 0.0037 | 0.0001 | 0.0018 | weak |
| 2.351 | V3 (Cu d 83%) | C2 (Se p 43% and O p 39%) | 0.0110, 0.0038, 0.0411 | 0.0068 | 0.0023 | 0.0254 | weak |
| 2.402 | V3 (Cu d 83%) | C3 (O p 38% and Se p 38%) | 0.0045, 0.0196, 0.0502 | 0.0028 | 0.0124 | 0.0317 | weak |
| 2.456 | V4 (Cu d 79% and O p 11%) | C1 (Se p 43% and O p 40%) | 0.0001, 0.0010, 0.0033 | 0.0001 | 0.0006 | 0.0022 | weak |
| 2.461 | V1 (Cu d 82% and O p 11%) | C5 (Se p 37% and O p 31%) | 0.0257, 0.0403, 0.0048 | 0.0166 | 0.0260 | 0.0031 | weak |

The lowest transition, at Γ, goes from Cu d 83% and O p 10% to Se p 47% and O p 35%. It is weak, with f = 0.004 along x. None of the transitions listed is allowed.

#### The spectrum

These are rows of VASP's imaginary part, every 0.1 eV and then every 0.5, on the 4×3×2 mesh, from just under the gap, before any shift.

```
  frequency dependent IMAGINARY DIELECTRIC FUNCTION (independent particle, no local field effects) density-density
     E(ev)      X         Y         Z        XY        YZ        ZX
    1.600000    0.000000    0.000000    0.000000    0.000000    0.000000    0.000000
    1.700000    0.000000    0.000000    0.000000    0.000000    0.000000    0.000000
    1.800000    0.000000    0.000000    0.000000    0.000000    0.000000    0.000000
    1.900000    0.073108    0.028358    0.034402    0.023362   -0.010445   -0.006496
    2.000000    0.182094    0.172254    0.141897    0.110042   -0.010946    0.021349
    2.100000    0.054039    0.085852    0.107300    0.040675   -0.065546   -0.033308
    2.200000    0.326169    0.336229    0.548745    0.038647    0.015558    0.116473
    2.300000    0.112540    0.174887    0.489938   -0.008532    0.015483    0.042795
    2.400000    0.337052    0.156771    0.616059   -0.014071   -0.047871   -0.040626
    2.500000    0.261643    0.192390    0.528230   -0.007244   -0.059577   -0.038159
    2.600000    0.276869    0.269386    0.525362   -0.030104   -0.109191    0.009271
    2.700000    0.712164    0.341919    0.876235    0.117364   -0.043302    0.099621
    2.800000    0.824819    0.789994    1.885628    0.098952   -0.098487    0.166914
    2.900000    1.388302    1.071167    1.970416    0.144612    0.043755   -0.400887
    3.000000    1.095675    0.824426    1.459387    0.140061   -0.189711   -0.019975
    3.100000    1.515546    1.286569    2.050169   -0.132010   -0.359507   -0.194075
    3.200000    1.453178    1.404183    2.001399   -0.028533   -0.231557   -0.032377
    3.300000    1.318420    1.210459    2.042510   -0.095240   -0.436374   -0.021609
    3.400000    3.125596    1.866698    3.580614    0.064664   -0.702436   -1.210050
    3.500000    2.461878    2.382801    3.355039    0.024205   -0.538580   -0.026659
    3.600000    2.055666    1.632739    2.466758   -0.011835   -0.228738   -0.006233
    3.700000    2.465121    1.788240    1.978198    0.251710    0.153804    0.249382
    3.800000    2.962688    1.863650    2.489869    0.386336    0.100030   -0.093271
    3.900000    3.005869    1.747180    2.618032    0.160202    0.103867   -0.084750
    4.000000    2.901221    1.559989    2.499950   -0.135794    0.080616   -0.322101
    4.100000    2.623150    1.676164    2.983413   -0.238318   -0.032070   -0.892243
    4.200000    1.953771    1.766133    2.435636   -0.006332    0.007566   -0.168524
    4.300000    2.118982    1.991955    2.513418   -0.174699    0.186433   -0.166999
    4.400000    1.931930    1.837603    2.127273   -0.132046    0.216775   -0.043477
    4.500000    2.151362    2.130432    2.627287    0.124254    0.434852    0.140619
    4.600000    1.937198    2.141893    2.915662    0.041682    0.240766    0.370814
    4.700000    2.540059    2.733781    4.805306   -0.081690    0.341311    0.891551
    4.800000    1.668169    2.418157    4.377796   -0.074825    0.201784    0.663020
    4.900000    1.912295    2.985557    5.009872   -0.308094    0.359310    0.573470
    5.000000    1.914722    2.567859    5.680049   -0.289816   -0.071412   -0.003898
    5.100000    2.209892    2.526034    4.581443    0.027532   -0.127456    0.148110
    5.200000    1.937245    2.727028    3.144185    0.102470    0.160157    0.192429
    5.300000    2.286136    3.543752    4.285407    0.012706    0.505637   -0.125164
    5.400000    2.364773    3.803686    3.437437   -0.026748    0.368940    0.173795
    5.500000    2.561125    3.408733    3.126125   -0.252275    0.353732    0.069357
    5.600000    2.432365    3.236176    3.314021   -0.027758    0.067163    0.143113
    5.700000    2.333954    3.303194    3.317864   -0.255466    0.140899    0.074492
    5.800000    2.458470    3.733370    3.674030   -0.266242    0.193851    0.079112
    5.900000    2.793574    4.272151    3.918543   -0.152516   -0.097009   -0.101277
    6.000000    2.680837    4.308738    4.032332    0.137460    0.497213   -0.241030
    6.100000    2.648509    4.573212    3.711834   -0.295703    0.207936   -0.295717
    6.200000    2.742401    4.852967    4.800271   -0.208203    0.617843   -0.134560
    6.300000    3.073946    5.001721    4.186630   -0.392592    0.425514   -0.147640
    6.400000    3.806774    5.462872    4.880859   -0.453088    0.706342   -0.284268
    6.500000    3.769069    5.309336    4.754047   -0.245568    0.700010    0.156070
    6.600000    3.677971    5.929332    4.670476   -0.472381    0.653933   -0.044020
    6.700000    3.847805    6.047251    4.746565   -0.443182    0.002601    0.248619
    6.800000    3.572234    5.301226    4.496767   -0.386204    0.110673    0.005972
    6.900000    3.295938    4.597900    4.816974   -0.457984   -0.160790    0.002192
    7.000000    4.162320    5.461421    5.380242   -0.423529   -0.143510   -0.214057
    7.100000    2.975864    4.512983    4.173624   -0.558722   -0.293324   -0.171283
    7.200000    3.351941    5.251337    4.783970   -0.672494   -0.521228    0.137375
    7.300000    3.285061    4.306868    4.217281   -0.328190   -0.134495   -0.053469
    7.400000    3.152764    4.303793    4.583459   -0.369308   -0.003335   -0.116512
    7.500000    3.586470    4.036662    4.044019   -0.223803   -0.039658    0.023037
    7.600000    2.855688    3.383482    4.002421   -0.241430    0.048588   -0.196157
    7.700000    3.366055    3.676906    3.629809   -0.030699   -0.091064   -0.302918
    7.800000    2.974394    3.750981    3.763771   -0.093723    0.032444    0.000884
    7.900000    2.841015    3.384263    3.924914   -0.238104   -0.027337    0.080251
    8.000000    2.884356    3.583464    3.687704   -0.239312   -0.026716    0.040386
    8.100000    2.976558    3.564163    3.704651   -0.204068    0.260890    0.023785
    8.200000    2.701098    3.318325    3.144817   -0.283291   -0.163405   -0.046155
    8.300000    2.515753    2.932768    2.987229   -0.234042    0.050852    0.007938
    8.400000    2.388210    2.772715    3.133559   -0.206351   -0.083627   -0.078455
    8.500000    2.732883    2.595610    3.061652   -0.027280   -0.005797    0.113799
    8.600000    2.701224    2.933228    3.485799   -0.033262    0.199734    0.104768
    8.700000    2.403663    2.377058    3.227145   -0.032996    0.140895    0.047733
    8.800000    2.451100    2.946243    3.142232   -0.011581    0.197136    0.115038
    8.900000    2.448724    2.888615    2.983612   -0.140628    0.195962   -0.038843
    9.000000    2.460470    2.755660    3.049101   -0.140167    0.090633    0.001256
    9.100000    2.181939    2.468857    2.730428   -0.139661    0.016386   -0.149768
    9.200000    2.364551    2.810850    3.161563   -0.160166   -0.042397    0.070984
    9.300000    1.961891    2.704531    2.780636   -0.125409    0.072324    0.070784
    9.400000    1.908297    2.639947    2.442282   -0.022686    0.137532    0.055962
    9.500000    2.208493    2.942385    2.591271   -0.137406    0.037510    0.133020
    9.600000    1.788828    2.609873    2.250232   -0.013091    0.104149    0.098977
    9.700000    2.066759    2.707714    2.336961   -0.010045    0.024160    0.049479
    9.800000    1.980181    2.728211    2.254127   -0.005609    0.008113    0.028143
    9.900000    2.032192    2.796995    2.118352    0.202807    0.026071    0.029699
   10.000000    2.084522    2.813005    1.973493    0.203330    0.088612   -0.011989
   10.100000    2.095072    2.841157    2.203646    0.122330   -0.024141    0.008404
   10.200000    2.062112    2.967158    2.309149   -0.003774    0.017162    0.009737
   10.300000    2.362092    2.807338    2.444244    0.001449    0.069670   -0.019782
   10.400000    2.184654    2.822206    2.418907    0.080664    0.036755    0.073968
   10.500000    2.688573    2.771277    3.257495    0.265725    0.104830    0.031821
   10.600000    2.549839    3.010799    2.778487    0.222472    0.194877    0.178275
   10.700000    2.447864    2.884708    2.782306    0.170363    0.225658    0.101909
   10.800000    2.499718    2.723022    3.074785    0.123230    0.091865   -0.010453
   10.900000    2.769673    2.707869    2.461927    0.064048    0.066126    0.059804
   11.000000    2.649584    2.652013    2.500372    0.239640   -0.053584   -0.086628
   11.100000    3.333922    3.032400    2.876404    0.125116    0.021791   -0.192011
   11.200000    3.544060    3.267720    2.438626    0.026777    0.104533    0.016565
   11.300000    4.227677    3.327934    2.673898    0.029298   -0.004702    0.130689
   11.400000    3.278326    2.877014    2.172751    0.002018   -0.096690    0.122810
   11.500000    3.080265    3.172424    2.235338    0.068806   -0.253179    0.269862
   11.600000    2.702738    2.882547    1.901253    0.107052   -0.040089    0.009440
   11.700000    2.830970    3.395321    2.073104    0.193586   -0.172966   -0.029465
   11.800000    2.927237    3.148428    2.087857    0.167702   -0.196890   -0.104850
   12.000000    2.641630    2.770523    2.007935    0.211389   -0.139304   -0.111605
   12.500000    2.258268    2.343841    2.032880   -0.141845    0.032328   -0.005299
   13.000000    2.470501    2.529202    2.200487   -0.125680    0.209514   -0.120343
   13.500000    2.236852    2.167721    1.934581   -0.045474    0.075201   -0.066965
   14.000000    2.038557    2.270332    1.625508   -0.137097    0.083198   -0.009358
   14.500000    1.999095    2.039974    1.976001    0.103647    0.030008    0.105923
   15.000000    2.021014    1.827753    1.809619    0.035275    0.010678   -0.029532
   15.500000    1.836393    1.649995    1.749300   -0.038924   -0.046652   -0.013188
   16.000000    1.791878    1.712160    1.725307   -0.046773   -0.090194   -0.062959
   16.500000    1.855320    1.667528    1.699180   -0.019274   -0.077769    0.021250
   17.000000    1.586562    1.494633    1.703119   -0.025861   -0.026819    0.022823
   17.500000    1.576332    1.361765    1.568448    0.084588   -0.033742    0.017356
   18.000000    1.495119    1.414860    1.451921    0.081100    0.011191    0.033942
   18.500000    1.360317    1.252174    1.443130    0.026910    0.009604   -0.029930
   19.000000    1.324506    1.110954    1.263709   -0.013432   -0.042672    0.017859
   19.500000    1.223984    1.094755    1.183602   -0.009613   -0.005909    0.017011
   20.000000    1.071468    0.900049    1.002823    0.031856   -0.005702    0.004051
   20.500000    0.985036    0.881160    1.014105    0.004566    0.019877    0.027512
   21.000000    0.864831    0.795104    0.912672    0.027649   -0.008124   -0.014001
   21.500000    0.804726    0.780526    0.850076    0.015483    0.015195   -0.018262
   22.000000    0.718641    0.690892    0.753586    0.022346    0.007243   -0.020503
   22.500000    0.690047    0.698112    0.696786    0.005778   -0.034213    0.005225
```

Every transition under 30 eV was moved up by the 1.216 eV that brings the gap to HSE06's, with its dipole kept, and ε₁ was found again. That takes the mean static permittivity from 4.44 to 3.91, with principal values from 3.65 to 4.15.

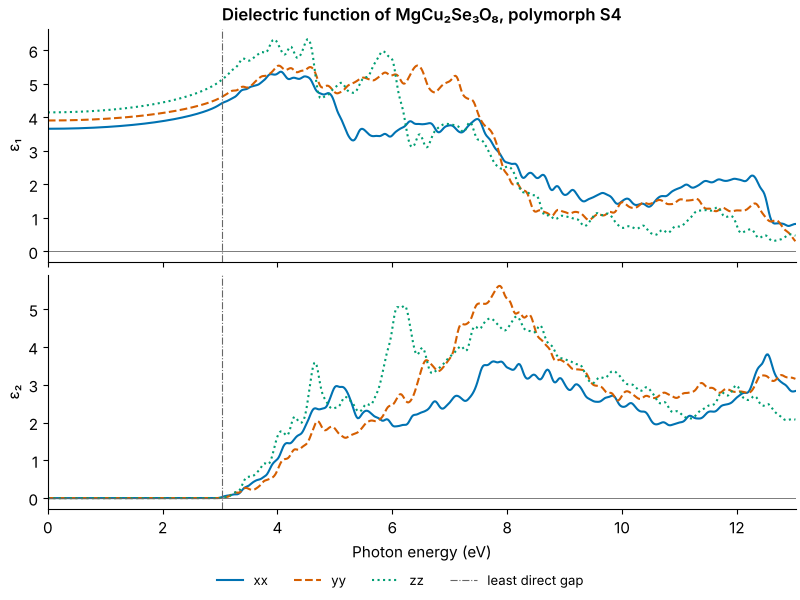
The real (top) and imaginary (bottom) diagonal parts of the dielectric tensor from independent transitions in r²SCAN+rVV10, moved up by 1.22 eV to HSE06's gap, smoothed by 0.05 eV.

The table gives the tensor that results, in the axes above, each value as a mean over 0.02 eV. The complex index is n + ik = √ε, the absorption coefficient is α = 4πk/λ, and the reflectance face on is |(√ε − 1)/(√ε + 1)|². In the table n, k and α are those of the mean of the tensor's diagonal, and R is the mean over its three principal polarisations.

| Energy (eV) | ε₁ xx | ε₁ yy | ε₁ zz | ε₁ xy | ε₁ xz | ε₁ yz | ε₂ xx | ε₂ yy | ε₂ zz | ε₂ xy | ε₂ xz | ε₂ yz | n | k | α (1/µm) | R (%) |
| --- | --- | --- | --- | --- | --- | --- | --- | --- | --- | --- | --- | --- | --- | --- | --- | --- |
| 0.0 | 3.66 | 3.91 | 4.15 | -0.06 | -0.02 | 0.01 | 0.00 | 0.00 | 0.00 | 0.00 | 0.00 | 0.00 | 1.976 | 0.000 | 0.00 | 10.7 |
| 0.5 | 3.67 | 3.92 | 4.16 | -0.06 | -0.02 | 0.01 | 0.00 | 0.00 | 0.00 | 0.00 | 0.00 | 0.00 | 1.980 | 0.000 | 0.00 | 10.8 |
| 1.0 | 3.71 | 3.96 | 4.21 | -0.06 | -0.02 | 0.01 | 0.00 | 0.00 | 0.00 | 0.00 | 0.00 | 0.00 | 1.990 | 0.000 | 0.00 | 11.0 |
| 1.5 | 3.78 | 4.02 | 4.30 | -0.06 | -0.02 | 0.01 | 0.00 | 0.00 | 0.00 | 0.00 | 0.00 | 0.00 | 2.009 | 0.000 | 0.00 | 11.2 |
| 2.0 | 3.89 | 4.13 | 4.44 | -0.06 | -0.02 | 0.01 | 0.00 | 0.00 | 0.00 | 0.00 | 0.00 | 0.00 | 2.038 | 0.000 | 0.00 | 11.7 |
| 2.1 | 3.92 | 4.16 | 4.48 | -0.06 | -0.02 | 0.01 | 0.00 | 0.00 | 0.00 | 0.00 | 0.00 | 0.00 | 2.046 | 0.000 | 0.00 | 11.8 |
| 2.2 | 3.95 | 4.19 | 4.52 | -0.06 | -0.03 | 0.00 | 0.00 | 0.00 | 0.00 | 0.00 | 0.00 | 0.00 | 2.054 | 0.000 | 0.00 | 11.9 |
| 2.3 | 3.98 | 4.22 | 4.56 | -0.06 | -0.03 | 0.00 | 0.00 | 0.00 | 0.00 | 0.00 | 0.00 | 0.00 | 2.063 | 0.000 | 0.00 | 12.0 |
| 2.4 | 4.02 | 4.25 | 4.61 | -0.06 | -0.03 | 0.00 | 0.00 | 0.00 | 0.00 | 0.00 | 0.00 | 0.00 | 2.072 | 0.000 | 0.00 | 12.2 |
| 2.5 | 4.06 | 4.29 | 4.67 | -0.06 | -0.03 | 0.00 | 0.00 | 0.00 | 0.00 | 0.00 | 0.00 | 0.00 | 2.083 | 0.000 | 0.00 | 12.3 |
| 2.6 | 4.11 | 4.34 | 4.73 | -0.05 | -0.03 | 0.00 | 0.00 | 0.00 | 0.00 | 0.00 | 0.00 | 0.00 | 2.095 | 0.000 | 0.00 | 12.5 |
| 2.7 | 4.16 | 4.38 | 4.79 | -0.05 | -0.03 | -0.01 | 0.00 | 0.00 | 0.00 | 0.00 | 0.00 | 0.00 | 2.108 | 0.000 | 0.00 | 12.7 |
| 2.8 | 4.22 | 4.44 | 4.87 | -0.05 | -0.03 | -0.01 | 0.00 | 0.00 | 0.00 | 0.00 | 0.00 | 0.00 | 2.123 | 0.000 | 0.00 | 12.9 |
| 2.9 | 4.29 | 4.50 | 4.96 | -0.05 | -0.03 | -0.02 | 0.00 | 0.00 | 0.00 | 0.00 | 0.00 | 0.00 | 2.141 | 0.000 | 0.00 | 13.2 |
| 3.0 | 4.38 | 4.58 | 5.08 | -0.04 | -0.03 | -0.03 | 0.00 | 0.00 | 0.00 | 0.00 | 0.00 | 0.00 | 2.163 | 0.000 | 0.00 | 13.5 |
| 3.1 | 4.45 | 4.67 | 5.21 | -0.03 | -0.04 | -0.05 | 0.10 | 0.03 | 0.04 | 0.03 | 0.00 | -0.01 | 2.186 | 0.013 | 0.42 | 13.8 |
| 3.2 | 4.60 | 4.84 | 5.43 | 0.00 | -0.03 | -0.08 | 0.09 | 0.08 | 0.06 | 0.05 | 0.01 | 0.00 | 2.227 | 0.017 | 0.55 | 14.4 |
| 3.3 | 4.63 | 4.73 | 5.44 | -0.11 | 0.01 | 0.03 | 0.07 | 0.14 | 0.17 | 0.06 | -0.05 | -0.11 | 2.221 | 0.028 | 0.95 | 14.4 |
| 3.4 | 4.88 | 4.99 | 5.90 | -0.10 | 0.07 | -0.03 | 0.32 | 0.31 | 0.46 | 0.03 | 0.07 | 0.03 | 2.295 | 0.079 | 2.73 | 15.4 |
| 3.5 | 4.84 | 4.85 | 5.66 | -0.08 | -0.10 | -0.01 | 0.23 | 0.19 | 0.46 | -0.03 | 0.13 | -0.04 | 2.263 | 0.065 | 2.31 | 15.0 |
| 3.6 | 4.90 | 5.04 | 5.92 | -0.07 | -0.18 | -0.11 | 0.26 | 0.12 | 0.40 | -0.01 | -0.01 | -0.02 | 2.300 | 0.057 | 2.07 | 15.5 |
| 3.7 | 4.89 | 5.15 | 5.88 | -0.07 | -0.19 | 0.01 | 0.34 | 0.20 | 0.53 | -0.02 | 0.01 | -0.09 | 2.305 | 0.077 | 2.90 | 15.6 |
| 3.8 | 4.93 | 5.08 | 5.55 | -0.07 | 0.21 | -0.07 | 0.38 | 0.38 | 0.74 | 0.02 | -0.07 | -0.14 | 2.281 | 0.110 | 4.23 | 15.3 |
| 3.9 | 5.14 | 5.21 | 6.22 | 0.20 | -0.15 | -0.01 | 0.90 | 0.49 | 0.97 | 0.01 | 0.16 | -0.02 | 2.356 | 0.166 | 6.58 | 16.5 |
| 4.0 | 5.10 | 5.59 | 6.24 | -0.02 | -0.02 | -0.08 | 0.91 | 0.59 | 1.62 | 0.11 | 0.13 | -0.10 | 2.386 | 0.218 | 8.84 | 17.1 |
| 4.1 | 5.25 | 5.38 | 5.86 | -0.06 | -0.24 | -0.15 | 1.63 | 1.14 | 2.11 | 0.23 | -0.26 | 0.10 | 2.369 | 0.344 | 14.28 | 17.4 |
| 4.2 | 4.82 | 5.35 | 6.05 | -0.37 | -0.34 | -0.21 | 1.32 | 0.98 | 1.52 | 0.25 | -0.03 | -0.24 | 2.342 | 0.272 | 11.57 | 16.7 |
| 4.3 | 5.04 | 5.22 | 5.55 | -0.23 | -0.29 | 0.07 | 1.55 | 1.43 | 2.39 | -0.02 | -0.19 | -0.43 | 2.328 | 0.384 | 16.74 | 17.1 |
| 4.4 | 4.91 | 5.47 | 5.87 | -0.31 | -0.07 | 0.09 | 1.65 | 1.28 | 1.99 | 0.10 | -0.14 | -0.35 | 2.353 | 0.348 | 15.54 | 17.2 |
| 4.5 | 4.84 | 5.30 | 6.41 | -0.22 | -0.14 | -0.04 | 1.84 | 1.32 | 1.87 | -0.11 | -0.23 | -0.43 | 2.375 | 0.353 | 16.10 | 17.5 |
| 4.6 | 5.33 | 5.52 | 6.32 | -0.03 | -0.06 | 0.02 | 2.55 | 1.94 | 3.63 | -0.02 | -0.99 | -0.68 | 2.455 | 0.551 | 25.70 | 19.9 |
| 4.7 | 4.69 | 5.16 | 4.44 | 0.05 | 0.37 | 0.62 | 2.55 | 2.38 | 3.74 | -0.02 | -0.24 | -0.54 | 2.273 | 0.636 | 30.28 | 18.6 |
| 4.8 | 4.41 | 4.84 | 4.55 | -0.03 | 0.16 | 0.71 | 2.75 | 1.82 | 2.70 | -0.06 | -0.01 | -0.33 | 2.214 | 0.548 | 26.65 | 16.9 |
| 4.9 | 4.64 | 4.94 | 4.59 | 0.07 | -0.01 | 0.79 | 2.72 | 1.89 | 2.43 | 0.18 | 0.15 | 0.04 | 2.236 | 0.524 | 26.05 | 16.8 |
| 5.0 | 4.45 | 4.74 | 4.98 | -0.15 | -0.14 | 0.37 | 3.29 | 2.01 | 2.61 | 0.47 | -0.14 | 0.25 | 2.251 | 0.586 | 29.69 | 17.6 |
| 5.1 | 4.18 | 4.86 | 5.20 | -0.28 | -0.11 | 0.40 | 2.80 | 1.72 | 2.25 | 0.15 | -0.04 | 0.04 | 2.237 | 0.504 | 26.08 | 16.8 |
| 5.2 | 3.70 | 5.01 | 4.80 | -0.37 | 0.13 | 0.32 | 2.85 | 1.40 | 2.77 | -0.25 | -0.66 | 0.13 | 2.189 | 0.534 | 28.15 | 16.5 |
| 5.3 | 3.44 | 5.08 | 5.00 | -0.36 | -0.02 | 0.30 | 2.57 | 1.57 | 2.59 | -0.20 | -0.55 | 0.03 | 2.184 | 0.513 | 27.57 | 16.2 |
| 5.4 | 3.56 | 5.14 | 4.97 | -0.12 | 0.42 | 0.41 | 1.88 | 1.58 | 2.20 | -0.07 | -0.13 | 0.04 | 2.178 | 0.434 | 23.74 | 15.3 |
| 5.5 | 3.54 | 5.28 | 5.29 | -0.13 | 0.57 | 0.27 | 2.19 | 1.83 | 2.32 | -0.19 | -0.38 | 0.21 | 2.221 | 0.475 | 26.50 | 16.4 |
| 5.6 | 3.34 | 5.15 | 4.97 | -0.18 | 0.26 | 0.43 | 2.11 | 1.84 | 2.23 | -0.08 | 0.01 | 0.15 | 2.171 | 0.474 | 26.91 | 15.6 |
| 5.7 | 3.48 | 5.21 | 5.55 | -0.06 | 0.46 | 0.34 | 1.90 | 1.83 | 2.68 | -0.14 | 0.15 | 0.39 | 2.230 | 0.478 | 27.63 | 16.2 |
| 5.8 | 3.34 | 5.24 | 6.05 | -0.11 | 0.48 | 0.12 | 1.99 | 2.02 | 2.94 | -0.05 | 0.30 | 0.26 | 2.266 | 0.511 | 30.04 | 16.9 |
| 5.9 | 3.60 | 5.52 | 6.19 | -0.21 | 0.43 | 0.22 | 2.12 | 2.32 | 3.46 | -0.05 | 0.36 | 0.19 | 2.329 | 0.566 | 33.83 | 18.0 |
| 6.0 | 3.41 | 5.32 | 6.17 | -0.28 | 0.36 | 0.00 | 1.74 | 2.25 | 3.89 | -0.05 | 0.52 | 0.10 | 2.300 | 0.572 | 34.77 | 17.6 |
| 6.1 | 3.59 | 5.49 | 4.77 | -0.24 | -0.18 | 0.02 | 1.87 | 2.71 | 4.83 | -0.34 | 0.44 | 0.30 | 2.258 | 0.694 | 42.90 | 18.6 |
| 6.2 | 3.63 | 4.86 | 4.49 | 0.03 | -0.62 | -0.02 | 2.16 | 2.79 | 5.18 | -0.28 | 0.28 | -0.09 | 2.216 | 0.762 | 47.88 | 18.9 |
| 6.3 | 4.02 | 5.22 | 3.08 | -0.18 | 0.03 | 0.23 | 1.91 | 2.42 | 4.53 | 0.07 | 0.01 | -0.23 | 2.141 | 0.689 | 44.02 | 18.1 |
| 6.4 | 3.64 | 5.50 | 2.80 | -0.17 | -0.15 | 0.51 | 2.08 | 2.72 | 3.54 | 0.09 | 0.18 | 0.08 | 2.101 | 0.662 | 42.94 | 17.0 |
| 6.5 | 3.74 | 5.52 | 3.60 | -0.14 | -0.14 | 0.29 | 2.28 | 3.41 | 4.08 | 0.14 | -0.15 | 0.56 | 2.199 | 0.741 | 48.79 | 18.4 |
| 6.6 | 3.72 | 4.85 | 2.86 | -0.28 | -0.09 | 0.14 | 2.32 | 3.74 | 3.62 | 0.10 | 0.16 | 0.24 | 2.098 | 0.768 | 51.40 | 17.8 |
| 6.7 | 3.84 | 4.69 | 3.46 | -0.35 | -0.15 | -0.02 | 2.46 | 3.58 | 3.27 | -0.15 | 0.05 | 0.35 | 2.128 | 0.728 | 49.47 | 17.5 |
| 6.8 | 3.46 | 4.82 | 3.61 | -0.23 | 0.03 | 0.01 | 2.28 | 3.08 | 3.26 | -0.07 | -0.03 | 0.10 | 2.105 | 0.682 | 47.03 | 16.7 |
| 6.9 | 3.79 | 5.02 | 3.80 | -0.34 | -0.20 | -0.01 | 2.23 | 3.37 | 3.46 | -0.25 | 0.09 | 0.17 | 2.166 | 0.697 | 48.77 | 17.5 |
| 7.0 | 3.76 | 5.08 | 3.79 | -0.23 | -0.21 | -0.01 | 2.44 | 3.77 | 3.68 | -0.26 | 0.06 | 0.26 | 2.186 | 0.754 | 53.52 | 18.4 |
| 7.1 | 3.68 | 5.42 | 3.71 | -0.02 | -0.44 | 0.29 | 2.79 | 4.15 | 3.86 | -0.23 | -0.06 | -0.13 | 2.220 | 0.811 | 58.35 | 19.4 |
| 7.2 | 3.55 | 4.48 | 3.55 | -0.16 | -0.03 | 0.21 | 2.75 | 4.82 | 4.28 | 0.11 | -0.36 | 0.56 | 2.166 | 0.912 | 66.53 | 20.0 |
| 7.3 | 3.76 | 4.51 | 3.71 | -0.41 | -0.11 | 0.14 | 2.59 | 4.75 | 3.75 | -0.22 | -0.26 | 0.24 | 2.173 | 0.851 | 62.98 | 19.3 |
| 7.4 | 3.84 | 4.61 | 3.73 | -0.26 | 0.14 | 0.25 | 2.71 | 4.67 | 4.69 | -0.22 | -0.26 | 0.44 | 2.210 | 0.909 | 68.21 | 20.5 |
| 7.5 | 3.98 | 3.96 | 3.20 | -0.26 | 0.05 | -0.05 | 3.06 | 5.00 | 4.37 | -0.24 | -0.16 | 0.49 | 2.153 | 0.962 | 73.15 | 20.8 |
| 7.6 | 3.54 | 3.87 | 3.32 | -0.19 | 0.09 | -0.12 | 3.41 | 4.94 | 4.73 | -0.38 | -0.29 | 0.55 | 2.147 | 1.015 | 78.21 | 21.4 |
| 7.7 | 3.48 | 3.73 | 2.90 | -0.04 | 0.36 | -0.27 | 3.58 | 5.12 | 4.93 | -0.30 | 0.06 | 0.57 | 2.125 | 1.070 | 83.52 | 22.1 |
| 7.8 | 3.01 | 3.43 | 2.55 | -0.35 | 0.12 | -0.39 | 3.56 | 5.43 | 4.57 | -0.34 | 0.02 | 0.47 | 2.052 | 1.101 | 87.07 | 21.9 |
| 7.9 | 2.96 | 2.75 | 2.47 | -0.11 | 0.18 | -0.58 | 3.86 | 5.82 | 4.51 | -0.55 | 0.15 | 0.00 | 2.023 | 1.168 | 93.55 | 22.9 |
| 8.0 | 2.77 | 2.46 | 2.50 | -0.15 | -0.16 | -0.45 | 3.38 | 5.27 | 4.61 | -0.39 | 0.06 | 0.00 | 1.962 | 1.126 | 91.33 | 21.8 |
| 8.1 | 2.54 | 1.60 | 2.50 | -0.07 | -0.04 | -0.35 | 3.28 | 4.86 | 4.51 | -0.50 | -0.05 | -0.13 | 1.868 | 1.129 | 92.67 | 21.4 |
| 8.2 | 2.67 | 2.17 | 2.14 | -0.12 | 0.06 | -0.20 | 3.62 | 4.98 | 4.63 | -0.47 | -0.22 | -0.17 | 1.912 | 1.153 | 95.86 | 22.0 |
| 8.3 | 2.17 | 1.96 | 1.81 | -0.09 | 0.00 | -0.48 | 3.14 | 4.62 | 4.31 | -0.58 | -0.17 | -0.25 | 1.798 | 1.119 | 94.16 | 20.7 |
| 8.4 | 2.44 | 1.62 | 1.87 | 0.18 | 0.18 | -0.11 | 3.17 | 5.06 | 4.44 | -0.68 | 0.02 | -0.41 | 1.822 | 1.159 | 98.72 | 21.6 |
| 8.5 | 2.10 | 1.07 | 1.72 | 0.38 | 0.01 | 0.09 | 3.28 | 4.22 | 4.23 | -0.37 | -0.10 | -0.11 | 1.713 | 1.141 | 98.33 | 21.1 |
| 8.6 | 2.33 | 1.24 | 1.10 | 0.24 | 0.19 | -0.04 | 3.11 | 4.31 | 4.75 | -0.45 | -0.21 | -0.01 | 1.717 | 1.180 | 102.89 | 21.9 |
| 8.7 | 2.12 | 1.24 | 1.09 | 0.33 | 0.05 | 0.13 | 3.47 | 3.79 | 3.96 | -0.19 | 0.03 | -0.06 | 1.659 | 1.127 | 99.36 | 20.7 |
| 8.8 | 1.72 | 0.89 | 0.94 | 0.16 | -0.11 | 0.00 | 2.92 | 3.56 | 4.18 | -0.21 | -0.10 | -0.03 | 1.569 | 1.132 | 100.95 | 20.4 |
| 8.9 | 2.01 | 1.24 | 1.10 | 0.36 | 0.15 | 0.01 | 3.22 | 3.76 | 3.60 | -0.13 | -0.28 | -0.08 | 1.622 | 1.086 | 97.99 | 19.7 |
| 9.0 | 1.66 | 1.25 | 1.04 | 0.11 | 0.15 | -0.04 | 2.86 | 3.53 | 3.57 | -0.06 | 0.09 | 0.05 | 1.564 | 1.061 | 96.83 | 18.8 |
| 9.1 | 1.81 | 1.04 | 1.12 | 0.11 | 0.18 | 0.12 | 2.58 | 3.22 | 3.36 | -0.24 | 0.06 | -0.12 | 1.524 | 1.001 | 92.32 | 17.5 |
| 9.2 | 1.64 | 1.24 | 1.08 | 0.20 | 0.05 | 0.08 | 3.20 | 3.37 | 3.29 | -0.19 | 0.11 | -0.03 | 1.559 | 1.053 | 98.22 | 18.7 |
| 9.3 | 1.52 | 1.22 | 0.92 | 0.17 | -0.18 | 0.01 | 3.03 | 3.41 | 3.58 | -0.23 | 0.14 | 0.19 | 1.545 | 1.080 | 101.85 | 19.2 |
| 9.4 | 1.61 | 0.92 | 0.85 | 0.20 | -0.03 | -0.03 | 2.70 | 3.30 | 3.14 | -0.33 | -0.02 | -0.04 | 1.479 | 1.030 | 98.15 | 18.1 |
| 9.5 | 1.62 | 1.06 | 1.04 | 0.27 | -0.05 | -0.03 | 2.52 | 2.95 | 2.94 | -0.28 | 0.05 | 0.09 | 1.467 | 0.955 | 92.00 | 16.4 |
| 9.6 | 1.61 | 1.05 | 1.05 | 0.29 | -0.02 | -0.06 | 2.53 | 2.90 | 3.34 | -0.10 | 0.00 | -0.03 | 1.486 | 0.984 | 95.71 | 17.0 |
| 9.7 | 1.77 | 0.94 | 1.07 | 0.34 | 0.18 | 0.23 | 2.80 | 2.83 | 3.14 | -0.02 | 0.00 | -0.11 | 1.491 | 0.980 | 96.34 | 17.2 |
| 9.8 | 1.72 | 1.28 | 1.16 | 0.11 | 0.06 | 0.14 | 2.67 | 2.83 | 3.39 | 0.03 | 0.15 | 0.14 | 1.526 | 0.970 | 96.35 | 16.7 |
| 9.9 | 1.28 | 1.13 | 0.81 | 0.18 | -0.02 | 0.05 | 2.72 | 2.50 | 3.32 | -0.07 | 0.07 | 0.09 | 1.435 | 0.992 | 99.57 | 17.0 |
| 10.0 | 1.52 | 1.58 | 0.64 | 0.09 | -0.03 | 0.00 | 2.43 | 2.77 | 3.19 | -0.01 | 0.13 | 0.19 | 1.467 | 0.953 | 96.55 | 16.3 |
| 10.1 | 1.63 | 1.35 | 0.76 | 0.05 | -0.15 | -0.01 | 2.49 | 2.93 | 3.10 | -0.06 | 0.03 | 0.17 | 1.474 | 0.964 | 98.65 | 16.6 |
| 10.2 | 1.37 | 1.33 | 0.69 | 0.12 | 0.06 | -0.08 | 2.47 | 2.80 | 3.07 | -0.20 | -0.05 | 0.13 | 1.438 | 0.967 | 99.98 | 16.5 |
| 10.3 | 1.35 | 1.32 | 0.64 | 0.15 | 0.04 | -0.09 | 2.28 | 2.57 | 2.86 | -0.13 | -0.09 | 0.00 | 1.396 | 0.920 | 96.05 | 15.4 |
| 10.4 | 1.45 | 1.52 | 0.91 | 0.18 | 0.16 | -0.01 | 2.35 | 2.83 | 2.99 | -0.16 | 0.05 | -0.08 | 1.468 | 0.928 | 97.78 | 15.7 |
| 10.5 | 1.31 | 1.48 | 0.57 | 0.23 | 0.00 | 0.06 | 2.03 | 2.62 | 2.78 | -0.14 | 0.09 | 0.07 | 1.385 | 0.894 | 95.12 | 14.9 |
| 10.6 | 1.58 | 1.54 | 0.39 | 0.33 | 0.02 | 0.04 | 1.93 | 2.62 | 2.57 | -0.11 | 0.05 | 0.11 | 1.380 | 0.859 | 92.26 | 14.6 |
| 10.7 | 1.76 | 1.58 | 0.78 | 0.25 | 0.11 | -0.03 | 2.00 | 2.76 | 2.47 | -0.15 | 0.06 | 0.06 | 1.440 | 0.836 | 90.68 | 13.9 |
| 10.8 | 1.62 | 1.36 | 0.40 | 0.27 | -0.05 | -0.01 | 1.85 | 2.69 | 2.37 | 0.00 | 0.12 | 0.10 | 1.358 | 0.847 | 92.70 | 14.2 |
| 10.9 | 1.83 | 1.40 | 0.80 | 0.29 | -0.10 | -0.05 | 1.94 | 2.61 | 2.20 | -0.05 | 0.06 | 0.05 | 1.408 | 0.799 | 88.32 | 13.1 |
| 11.0 | 1.86 | 1.59 | 0.69 | 0.31 | -0.09 | -0.09 | 2.08 | 2.67 | 2.30 | 0.03 | 0.05 | 0.03 | 1.433 | 0.821 | 91.49 | 13.7 |
| 11.1 | 2.03 | 1.48 | 0.87 | 0.31 | -0.05 | -0.02 | 1.93 | 2.72 | 2.08 | 0.19 | 0.00 | 0.05 | 1.438 | 0.780 | 87.71 | 12.6 |
| 11.2 | 1.80 | 1.51 | 0.93 | 0.09 | -0.01 | 0.03 | 2.25 | 2.88 | 2.04 | 0.25 | -0.02 | 0.09 | 1.448 | 0.825 | 93.60 | 13.4 |
| 11.3 | 1.95 | 1.61 | 1.20 | 0.15 | -0.06 | 0.05 | 2.05 | 2.77 | 2.19 | 0.06 | 0.00 | -0.06 | 1.485 | 0.787 | 90.17 | 12.7 |
| 11.4 | 2.08 | 1.28 | 1.18 | 0.13 | -0.02 | -0.08 | 2.02 | 3.08 | 2.33 | 0.00 | -0.01 | 0.10 | 1.486 | 0.834 | 96.31 | 13.9 |
| 11.5 | 2.12 | 1.29 | 1.25 | 0.25 | 0.00 | 0.00 | 2.28 | 2.80 | 2.50 | 0.01 | 0.00 | 0.03 | 1.504 | 0.840 | 97.95 | 14.1 |
| 11.6 | 2.02 | 1.16 | 1.22 | 0.19 | 0.05 | 0.02 | 2.32 | 3.01 | 2.49 | 0.09 | 0.08 | 0.09 | 1.493 | 0.873 | 102.68 | 14.7 |
| 11.7 | 2.28 | 1.29 | 1.55 | 0.22 | -0.02 | 0.00 | 2.41 | 2.66 | 2.85 | 0.19 | 0.05 | 0.15 | 1.557 | 0.848 | 100.52 | 14.5 |
| 11.8 | 2.14 | 1.30 | 1.02 | 0.12 | 0.05 | 0.02 | 2.55 | 3.03 | 2.75 | 0.21 | 0.11 | 0.18 | 1.521 | 0.912 | 109.03 | 15.7 |
| 11.9 | 2.09 | 1.21 | 1.07 | 0.13 | -0.05 | -0.02 | 2.61 | 3.00 | 2.81 | 0.15 | 0.09 | 0.20 | 1.519 | 0.923 | 111.32 | 15.9 |
| 12.0 | 2.04 | 1.23 | 0.78 | 0.09 | -0.06 | -0.23 | 2.78 | 2.92 | 3.21 | 0.12 | -0.03 | 0.10 | 1.519 | 0.977 | 118.82 | 17.2 |
| 12.1 | 2.13 | 1.21 | 0.59 | 0.11 | 0.01 | -0.14 | 2.79 | 2.84 | 2.51 | 0.05 | 0.07 | 0.01 | 1.470 | 0.923 | 113.22 | 16.2 |
| 12.2 | 2.14 | 1.30 | 0.62 | 0.14 | -0.19 | -0.16 | 2.61 | 2.69 | 2.47 | 0.18 | 0.00 | 0.00 | 1.463 | 0.886 | 109.56 | 15.4 |
| 12.3 | 2.30 | 1.52 | 0.67 | 0.06 | 0.01 | -0.15 | 3.22 | 2.91 | 2.82 | 0.10 | -0.22 | -0.01 | 1.555 | 0.959 | 119.58 | 17.1 |
| 12.4 | 1.81 | 1.19 | 0.38 | -0.10 | 0.08 | -0.03 | 3.58 | 3.36 | 2.39 | 0.18 | -0.01 | 0.00 | 1.488 | 1.044 | 131.26 | 18.8 |
| 12.5 | 1.89 | 1.08 | 0.63 | 0.01 | 0.15 | -0.21 | 4.13 | 3.39 | 2.55 | 0.07 | 0.01 | 0.04 | 1.544 | 1.087 | 137.74 | 19.6 |
| 12.6 | 0.69 | 0.80 | 0.19 | 0.03 | 0.12 | -0.22 | 3.54 | 3.04 | 2.43 | 0.11 | 0.03 | -0.08 | 1.345 | 1.117 | 142.65 | 20.6 |
| 12.7 | 0.85 | 1.00 | 0.36 | 0.12 | -0.04 | -0.17 | 3.14 | 3.16 | 2.19 | 0.08 | 0.20 | -0.25 | 1.352 | 1.045 | 134.56 | 18.6 |
| 12.8 | 0.74 | 0.51 | 0.26 | 0.01 | -0.20 | 0.02 | 2.96 | 3.37 | 2.14 | 0.20 | 0.03 | -0.08 | 1.298 | 1.087 | 141.07 | 19.7 |
| 12.9 | 0.66 | 0.63 | 0.53 | 0.03 | -0.03 | -0.08 | 2.87 | 3.16 | 2.05 | 0.19 | -0.06 | -0.15 | 1.296 | 1.037 | 135.63 | 18.2 |
| 13.0 | 0.83 | 0.31 | 0.46 | -0.11 | -0.11 | -0.06 | 2.78 | 3.16 | 2.07 | 0.20 | -0.02 | -0.12 | 1.277 | 1.046 | 137.82 | 18.6 |
| 13.5 | 0.76 | 0.32 | 0.60 | -0.20 | -0.11 | 0.10 | 2.47 | 2.40 | 1.96 | 0.14 | -0.10 | 0.00 | 1.205 | 0.945 | 129.30 | 16.4 |
| 14.0 | 0.65 | 0.56 | 0.55 | -0.07 | 0.04 | 0.02 | 2.31 | 2.35 | 2.05 | -0.01 | -0.16 | 0.08 | 1.204 | 0.929 | 131.80 | 15.8 |
| 14.5 | 0.75 | 0.31 | 0.50 | 0.01 | 0.10 | -0.05 | 2.18 | 2.36 | 1.97 | -0.05 | 0.00 | 0.07 | 1.173 | 0.925 | 135.92 | 16.0 |
| 15.0 | 0.46 | 0.17 | 0.29 | 0.07 | -0.02 | -0.01 | 2.29 | 2.05 | 1.78 | -0.05 | 0.04 | 0.05 | 1.089 | 0.937 | 142.48 | 17.0 |
| 15.5 | 0.49 | 0.14 | 0.64 | 0.13 | 0.00 | -0.05 | 2.06 | 2.17 | 1.80 | -0.06 | 0.02 | 0.10 | 1.113 | 0.903 | 141.80 | 15.7 |
| 16.0 | 0.54 | -0.12 | 0.63 | 0.00 | -0.04 | -0.11 | 1.96 | 2.02 | 1.87 | 0.00 | -0.01 | 0.00 | 1.080 | 0.903 | 146.43 | 16.4 |
| 16.5 | 0.32 | 0.03 | 0.51 | 0.03 | 0.01 | -0.09 | 1.96 | 1.84 | 1.93 | 0.02 | -0.01 | -0.01 | 1.054 | 0.907 | 151.71 | 16.6 |
| 17.0 | 0.21 | 0.14 | 0.35 | 0.03 | -0.02 | -0.02 | 1.92 | 1.72 | 1.82 | 0.00 | -0.07 | -0.02 | 1.016 | 0.896 | 154.41 | 16.5 |
| 17.5 | 0.16 | 0.09 | 0.35 | 0.03 | 0.04 | -0.01 | 1.91 | 1.69 | 1.66 | -0.02 | 0.00 | 0.02 | 0.991 | 0.884 | 156.78 | 16.5 |
| 18.0 | 0.10 | -0.02 | 0.23 | 0.03 | 0.07 | 0.02 | 1.65 | 1.66 | 1.67 | 0.05 | 0.03 | 0.03 | 0.939 | 0.883 | 161.02 | 17.3 |
| 18.5 | 0.10 | -0.07 | 0.21 | 0.12 | -0.07 | 0.04 | 1.59 | 1.45 | 1.55 | 0.04 | 0.04 | -0.03 | 0.898 | 0.850 | 159.47 | 17.2 |
| 19.0 | 0.08 | -0.01 | 0.08 | 0.04 | 0.01 | -0.02 | 1.40 | 1.32 | 1.52 | 0.13 | 0.04 | -0.01 | 0.855 | 0.826 | 159.01 | 17.2 |
| 19.5 | 0.11 | -0.11 | 0.10 | -0.03 | -0.02 | -0.07 | 1.37 | 1.24 | 1.45 | 0.05 | 0.02 | 0.00 | 0.834 | 0.813 | 160.71 | 17.3 |
| 20.0 | -0.02 | -0.11 | -0.05 | -0.03 | 0.01 | -0.04 | 1.35 | 1.14 | 1.36 | 0.03 | 0.03 | 0.01 | 0.783 | 0.821 | 166.32 | 18.8 |
| 20.5 | -0.03 | -0.16 | -0.09 | 0.00 | -0.01 | 0.00 | 1.23 | 1.13 | 1.25 | 0.00 | -0.01 | -0.04 | 0.746 | 0.805 | 167.31 | 19.4 |
| 21.0 | -0.13 | -0.08 | -0.14 | 0.05 | 0.02 | -0.01 | 1.16 | 0.93 | 1.11 | -0.01 | 0.01 | -0.03 | 0.692 | 0.772 | 164.26 | 20.0 |
| 21.5 | -0.07 | -0.03 | -0.08 | -0.01 | -0.01 | 0.01 | 1.07 | 0.94 | 1.02 | 0.01 | 0.04 | -0.03 | 0.689 | 0.732 | 159.50 | 18.6 |
| 22.0 | -0.07 | -0.06 | -0.03 | 0.00 | -0.01 | -0.01 | 0.91 | 0.86 | 0.97 | 0.01 | -0.01 | -0.01 | 0.655 | 0.696 | 155.10 | 18.8 |
| 22.5 | -0.05 | -0.01 | -0.05 | 0.01 | 0.00 | -0.02 | 0.87 | 0.83 | 0.84 | -0.03 | 0.00 | -0.02 | 0.637 | 0.666 | 151.96 | 18.4 |
| 23.0 | -0.06 | 0.03 | -0.04 | -0.02 | 0.01 | 0.00 | 0.78 | 0.75 | 0.82 | -0.01 | -0.02 | -0.01 | 0.616 | 0.635 | 147.93 | 18.3 |
| 23.5 | -0.03 | 0.02 | -0.03 | -0.01 | 0.01 | -0.01 | 0.76 | 0.74 | 0.72 | 0.01 | -0.01 | -0.01 | 0.602 | 0.614 | 146.35 | 18.2 |

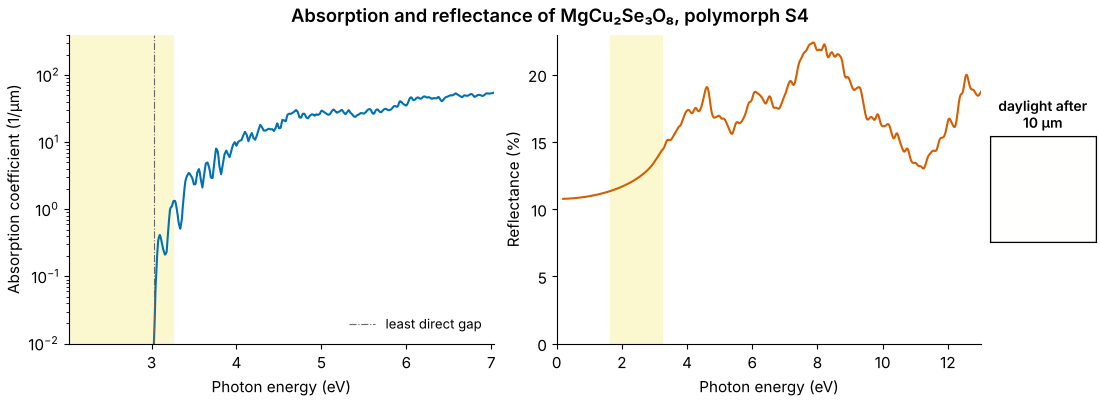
The absorption coefficient of the mean permittivity (left), and the reflectance face on as a mean over polarisations, smoothed by 0.05 eV (middle), moved up by 1.22 eV to HSE06's gap. Yellow marks the visible range. The square is the colour of daylight after 10 µm of the crystal, with no loss to reflection.

Daylight that has passed 10 µm of the crystal has the CIELAB coordinates L* 100, a* 0, b* 0, which is colourless. With no shift it has L* 13, a* 42, b* 23, which is dark red. Daylight and the eye are the CIE's standards, D65 and the observer of 1931. Excitons, which are left out, absorb below the gap, and so could colour it.

These are the most prominent peaks of the mean ε₂ between bands below 13 eV, after smoothing by 0.1 eV. The shares are those of the transitions within 0.25 eV of each, by the shells on which they start and end.

| Energy (eV) | ε₂ | Largest shares |
| --- | --- | --- |
| 7.80 | 4.56 | O p → Se p 22% and O p → O p 22% |
| 12.48 | 3.09 | O p → O p 20% and O p → Se p 17% |

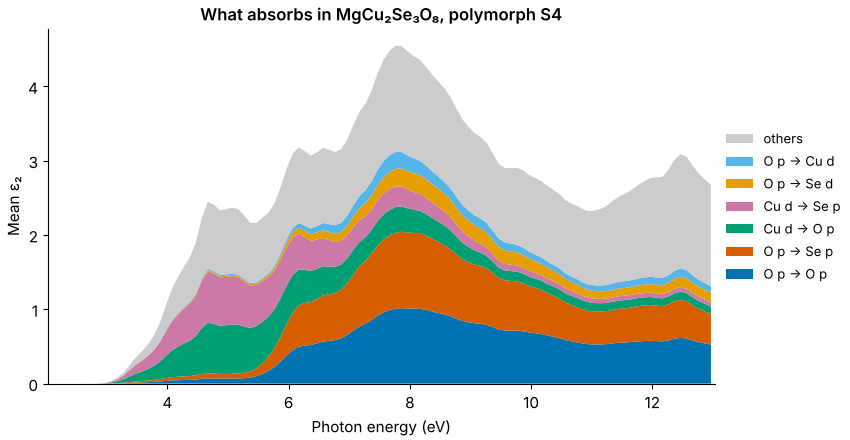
The mean ε₂, moved up by 1.22 eV to HSE06's gap, smoothed by 0.1 eV and split by the shells on which its transitions start and end. The shares are those at the coarser mesh's points, by the states' weights in the atoms' spheres.

#### Energy loss and films

A fast electron loses energy in proportion to −Im(1/ε), which peaks at a plasmon, where ε₁ passes through zero. A peak at which ε₁ stays far from zero comes from transitions between bands, and the main plasmon can lie above the range shown. Local fields, which are left out, move such peaks, and transitions above 30 eV count here only by their static part. The curve is highest near the end of its range, and isn't reliable there, since local fields can damp such a rise strongly and the calculated bands are running out.

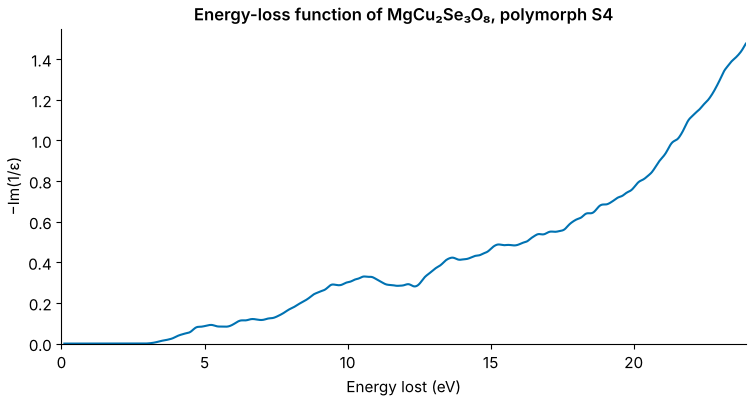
The loss function of the mean permittivity, as fast electrons would see it at small angles, moved up by 1.22 eV to HSE06's gap, smoothed by 0.1 eV.

A free-standing film of thickness d passes the share |(1 − r²) e^(iδ) / (1 − r² e^(2iδ))|² of the light, with r = (√ε − 1)/(√ε + 1) and δ = 2π √ε d/λ. The table gives it in %, for the mean permittivity.

| Wavelength (nm) | 50 nm | 200 nm | 1000 nm |
| --- | --- | --- | --- |
| 193 | 9.7 | 0.0 | 0.0 |
| 248 | 18.0 | 0.2 | 0.0 |
| 355 | 54.2 | 37.0 | 5.7 |
| 405 | 57.4 | 82.7 | 65.7 |
| 486 | 61.8 | 72.1 | 62.9 |
| 589 | 67.7 | 65.1 | 98.4 |
| 656 | 71.2 | 78.5 | 84.2 |
| 1064 | 85.3 | 78.2 | 78.2 |
| 1550 | 92.2 | 64.6 | 65.4 |
| 2500 | 96.8 | 72.3 | 66.4 |

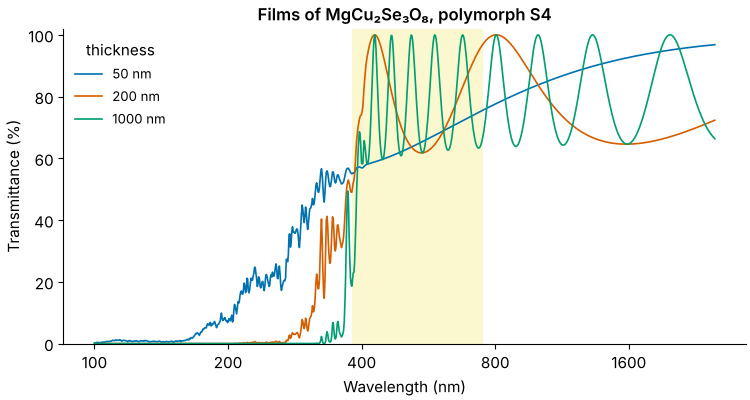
The transmittance of free-standing films of fine grains, with their interference fringes, moved up by 1.22 eV to HSE06's gap. Yellow marks the visible range.

#### Refractive index

Under the gap the principal indices are the roots of the tensor's eigenvalues, and the birefringence is the greatest less the least. The lattice's part, which lowers the index in the infrared, is left out.

| Wavelength (nm) | Least | Middle | Greatest | Mean | Birefringence |
| --- | --- | --- | --- | --- | --- |
| 486 | 2.017 | 2.080 | 2.167 | 2.088 | 0.150 |
| 589 | 1.976 | 2.042 | 2.117 | 2.045 | 0.142 |
| 656 | 1.961 | 2.029 | 2.100 | 2.030 | 0.138 |
| 1064 | 1.928 | 1.997 | 2.059 | 1.995 | 0.131 |
| 1550 | 1.918 | 1.987 | 2.047 | 1.984 | 0.129 |
| 2500 | 1.913 | 1.982 | 2.041 | 1.979 | 0.128 |
| 5000 | 1.911 | 1.980 | 2.038 | 1.976 | 0.128 |

The Abbe number is (n₅₈₉ − 1)/(n₄₈₆ − n₆₅₆) = 1.0452/0.05835 = 18. Infrared phonons and excitons, which are missing, would both lower it.

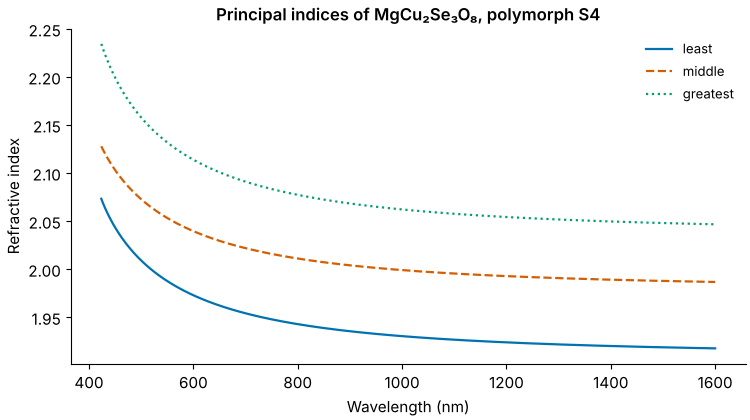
The three principal refractive indices where the crystal doesn't absorb by direct transitions, moved up by 1.22 eV to HSE06's gap. The lattice's part is left out.

Up to 2.27 eV the mean permittivity fits Sellmeier's form n² = 2.4774 + 1.4280 λ²/(λ² − 0.05699), with λ in µm, and misses by 1.4e-04 as a root mean square. From it come the group index, n − λ dn/dλ, and the dispersion of the group velocity, λ³/(2πc²) d²n/dλ². The lattice's part, which turns the dispersion negative in the infrared, is left out.

| Wavelength (nm) | Index | Group index | Dispersion (fs²/mm) |
| --- | --- | --- | --- |
| 589 | 2.046 | 2.210 | 635 |
| 656 | 2.031 | 2.154 | 510 |
| 1064 | 1.995 | 2.035 | 240 |
| 1550 | 1.985 | 2.003 | 152 |
| 2500 | 1.980 | 1.986 | 90 |

#### Excitons

The gap is indirect, so this is the exciton between the two band edges, and not the one that light makes directly. The band structure's run gave the edges' curvatures along x, y and z, as inverse masses in units of the free electron's: 0.010, 0.110, 0.063 for holes and 0.189, 0.294, 0.619 for electrons. Their means are 0.061 and 0.367, so the reduced mass is μ = 1/(0.061 + 0.367) = 2.335. With the electronic permittivity ε = 3.91, the hydrogen model binds an exciton by 13.606 eV × μ/ε² = 2083 meV, at a radius of 0.529 Å × ε/μ = 0.9 Å. That radius is under 8 Å, the least at which the model is trusted here, so the number only says that the exciton is tightly bound.

#### As a solar absorber

A film of thickness d with a mirror behind it absorbs the share 1 − exp(−2αd) of each energy in the standard spectrum AM1.5G (ASTM G173, 1000 W/m²), which gives its short-circuit current J. Its dark current is taken as the emission of a perfect absorber with its gap of 2.9999 eV, without spin–orbit coupling, at 300 K: J₀ = 2πq (kT)³ (x² + 2x + 2) exp(−x)/(h³c²) = 1.51e-44 mA/cm², with q the electron's charge and x the gap over kT. So a weak edge lowers the current, and isn't allowed to raise the open-circuit voltage, V = kT ln(J/J₀ + 1)/q. The efficiency is the greatest power on the diode's curve, J × V × the fill factor, over the sunlight's. All the sunlight above the gap would give 1.9 mA/cm² and 4.6%, which is Shockley and Queisser's limit. Defects, reflection and transport are left out.

| Thickness (nm) | J (mA/cm²) | Share of the light above the gap (%) | V (V) | Fill factor | Efficiency (%) |
| --- | --- | --- | --- | --- | --- |
| 50 | 0.26 | 14 | 2.573 | 0.944 | 0.6 |
| 100 | 0.44 | 24 | 2.587 | 0.944 | 1.1 |
| 200 | 0.68 | 36 | 2.599 | 0.945 | 1.7 |
| 500 | 1.01 | 54 | 2.609 | 0.945 | 2.5 |
| 1000 | 1.23 | 66 | 2.614 | 0.945 | 3.0 |
| 2000 | 1.42 | 76 | 2.618 | 0.945 | 3.5 |
| 5000 | 1.58 | 85 | 2.620 | 0.945 | 3.9 |

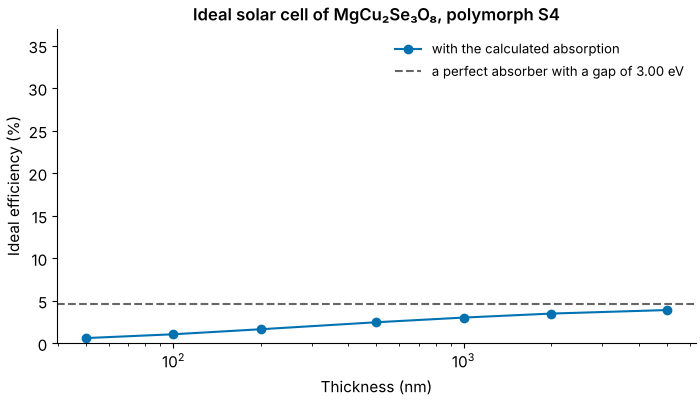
An ideal solar cell's efficiency against the film's thickness, with two passes of the light and a perfect absorber's dark current.

#### Error bars

Each value was found again from the coarser mesh's spectrum, and with the gap raised by its own error bar. Its error bar is the root of the sum of the two changes' squares. That covers the sampling of the Brillouin zone alone, and not along a₃, where both meshes have the same count. The last column has each value with r²SCAN+rVV10's own gap, and so shows how much it hangs on the functional. Neither covers excitons, local fields or the lattice's motion.

|  | Finer mesh | Coarser mesh | Gap raised by its error bar | ± | With no shift |
| --- | --- | --- | --- | --- | --- |
| Mean electronic permittivity after the shift | 3.905 | 3.903 | 3.903 | 0.004 | 4.442 |
| Least principal permittivity | 3.648 | 3.646 | 3.646 | 0.003 | 4.132 |
| Greatest principal permittivity | 4.151 | 4.148 | 4.148 | 0.004 | 4.765 |
| Mean index at 589 nm | 2.0452 | 2.0443 | 2.0442 | 0.0012 | – |
| Birefringence at 589 nm without local fields | 0.1416 | 0.1415 | 0.1414 | 0.0002 | – |
| Abbe number | 17.9 | 17.9 | 18.0 | 0.1 | – |
| Energy at which absorption first reaches 1 per µm (eV) | 3.218 | 3.297 | 3.228 | 0.080 | 2.163 |
| Absorption 0.5 eV above the least direct gap (1/µm) | 2.84 | 2.91 | 2.96 | 0.14 | 1.84 |
| Absorption 1 eV above the least direct gap (1/µm) | 10.28 | 8.98 | 10.30 | 1.30 | 7.07 |
| Ideal solar efficiency of a 500 nm film (%) | 2.49 | 2.54 | 2.44 | 0.07 | 17.16 |
| Ideal solar efficiency of a 2 µm film (%) | 3.50 | 3.51 | 3.43 | 0.07 | 22.27 |
| Solar limit of a perfect absorber with the same gap (%) | 4.61 | 4.61 | 4.53 | 0.08 | 27.46 |
| Reflectance at 589 nm (%) | 11.78 | 11.77 | 11.77 | 0.02 | 15.39 |

The error bar of HSE06's gaps is the 0.0070 eV between its two meshes, and covers the mesh alone.

#### Limits

The shift rests on HSE06. Another hybrid can give another gap, which the error bars don't cover.

The exciton's radius is too small for the hydrogen model, so its binding is only a rough size.

Local fields differ between the axes, so they can change the birefringence by far more than its error bar here. A self-consistent response to a field includes them, and this spectrum doesn't.



Further known sources of error: the limited number of empty bands.

## Carrier masses of MgCu2Se3O8 (S4)

The bands are VASP's, in r²SCAN, with a Hubbard U where the polymorph has one.

The values are those of state S4, which stands for the polymorph.

### The bands

The cell, in Å, is the one relaxed in r²SCAN+rVV10, with 56 atoms. Tensors below are in its Cartesian frame, directions in square brackets are the nearest short multiples of its vectors, within 8°, and k-points are fractions of its reciprocal vectors.

```
    6.7951    -0.0088     0.0143
   -0.4553     9.1246    -0.0113
   -0.0228    -0.3133    12.0995
```

The density was found in r²SCAN without spin–orbit coupling, in VASP, with plane waves to 500 eV on a 4×3×2 mesh. rVV10, which serves the forces, is left out.

VASP printed these iterations, with the energy, its change and the residuals:

```
       N       E                     dE             d eps       ncg     rms          rms(c)
DAV:   1    -0.526070783925E+03   -0.52607E+03   -0.79180E+00  7168   0.159E+01    0.507E+00
DAV:   2    -0.526082379342E+03   -0.11595E-01   -0.21794E+00  8464   0.120E+01    0.376E+00
DAV:   3    -0.526025415413E+03    0.56964E-01   -0.52076E-01 10112   0.612E+00    0.120E+00
DAV:   4    -0.526025953252E+03   -0.53784E-03   -0.77109E-02  9136   0.223E+00    0.875E-01
DAV:   5    -0.526026761583E+03   -0.80833E-03   -0.31202E-02  8320   0.105E+00    0.333E-01
DAV:   6    -0.526027296533E+03   -0.53495E-03   -0.79910E-03  8608   0.599E-01    0.202E-01
DAV:   7    -0.526027396505E+03   -0.99971E-04   -0.25218E-03  7024   0.358E-01    0.121E-01
DAV:   8    -0.526027488788E+03   -0.92283E-04   -0.12021E-03  6480   0.164E-01    0.591E-02
DAV:   9    -0.526027509340E+03   -0.20552E-04   -0.14947E-04  4352   0.693E-02    0.282E-02
DAV:  10    -0.526027519470E+03   -0.10130E-04   -0.56401E-05  3896   0.453E-02
   1 F= -.52602752E+03 E0= -.52602752E+03  d E =-.234785E-28
```

Transport needs the bands' slopes within a few kT of each edge, which a uniform mesh smooths over where a valley is narrow. So the levels were found on a 6×6×4 mesh. No band bends sharply enough near an edge to need a finer spacing there. The mesh has 76 distinct k-points. 23 valence and 10 conduction bands come within 1.2 eV of the edges, and BoltzTraP2 fitted each by a Fourier series that reaches 101 Å in real space. The density, the levels and the fit took 4057 s on 16 CPUs (AMD EPYC).

These are the levels in eV that VASP returned at those k-points, beginning with the nearest to either edge. V1 is the highest valence level and C1 the lowest conduction level.

| k | V3 | V2 | V1 | C1 | C2 | C3 |
| --- | --- | --- | --- | --- | --- | --- |
| (0.5, 0.5, 0.5) | 3.6290 | 3.6836 | 3.9307 | 5.9552 | 5.9896 | 6.0224 |
| (0, 0, 0) | 3.5929 | 3.7406 | 3.8943 | 5.7037 | 5.9437 | 6.0873 |
| (0.333, 0.5, 0.5) | 3.6104 | 3.7026 | 3.9297 | 5.8545 | 5.9694 | 6.1237 |
| (0.167, 0.5, −0.25) | 3.5961 | 3.7204 | 3.9284 | 5.8043 | 5.8934 | 6.2263 |
| (0.167, 0.5, 0.5) | 3.5984 | 3.7325 | 3.9282 | 5.7950 | 5.9363 | 6.2098 |
| (0.333, 0.5, −0.25) | 3.6110 | 3.6963 | 3.9279 | 5.8544 | 5.9213 | 6.1644 |
| (0, 0.5, 0.5) | 3.6072 | 3.7473 | 3.9274 | 5.7813 | 5.9303 | 6.2333 |
| (0.5, 0.5, 0.25) | 3.6320 | 3.6811 | 3.9272 | 5.9191 | 5.9327 | 6.0981 |
| (0, 0.5, 0.25) | 3.6099 | 3.7383 | 3.9271 | 5.7884 | 5.8879 | 6.2291 |
| (0, 0.5, 0) | 3.6138 | 3.7283 | 3.9268 | 5.8094 | 5.8359 | 6.2428 |
| (0.333, 0.5, 0.25) | 3.6118 | 3.7050 | 3.9251 | 5.8403 | 5.9192 | 6.1679 |
| (0.167, 0.5, 0) | 3.5974 | 3.7214 | 3.9248 | 5.8119 | 5.8444 | 6.2465 |
| (0.167, 0.5, 0.25) | 3.5986 | 3.7336 | 3.9245 | 5.7929 | 5.8915 | 6.2332 |
| (0.5, 0.5, 0) | 3.6352 | 3.6784 | 3.9238 | 5.8878 | 5.9082 | 6.1387 |
| (0.333, 0.5, 0) | 3.6125 | 3.6988 | 3.9233 | 5.8425 | 5.8807 | 6.1990 |
| (0.5, 0.333, 0.5) | 3.6314 | 3.6825 | 3.9209 | 5.9572 | 5.9812 | 6.0328 |
| (0.167, 0.333, −0.25) | 3.5973 | 3.7281 | 3.9207 | 5.7690 | 5.9419 | 6.1740 |
| (0.333, −0.333, 0.5) | 3.6151 | 3.6948 | 3.9205 | 5.8632 | 5.9673 | 6.1408 |
| (0, 0.333, 0.5) | 3.6037 | 3.7448 | 3.9204 | 5.7852 | 5.9161 | 6.2196 |
| (0, 0.333, 0.25) | 3.6026 | 3.7350 | 3.9203 | 5.8269 | 5.8376 | 6.2074 |
| (0.167, −0.333, 0.5) | 3.5953 | 3.7265 | 3.9202 | 5.8010 | 5.9299 | 6.2240 |
| (0.333, 0.333, 0.5) | 3.6078 | 3.7114 | 3.9201 | 5.8599 | 5.9495 | 6.1206 |
| (0.167, 0.333, 0.5) | 3.5968 | 3.7373 | 3.9200 | 5.7998 | 5.9178 | 6.1893 |
| (0.333, 0.333, −0.25) | 3.6047 | 3.7048 | 3.9199 | 5.8320 | 5.9620 | 6.1261 |
| (0.167, 0.333, 0) | 3.5933 | 3.7239 | 3.9189 | 5.7742 | 5.8937 | 6.1818 |
| (0, 0.333, −0.25) | 3.6079 | 3.7422 | 3.9188 | 5.7505 | 5.9351 | 6.1882 |
| (0, 0.333, 0) | 3.6088 | 3.7320 | 3.9187 | 5.7599 | 5.8894 | 6.1842 |
| (0.5, 0.333, −0.25) | 3.6313 | 3.6801 | 3.9187 | 5.9260 | 5.9456 | 6.0838 |
| (0.167, −0.333, −0.25) | 3.5909 | 3.7195 | 3.9183 | 5.8333 | 5.8581 | 6.2092 |
| (0.167, 0.333, 0.25) | 3.5922 | 3.7334 | 3.9182 | 5.8304 | 5.8456 | 6.1958 |
| (0.333, −0.333, 0.25) | 3.6157 | 3.6981 | 3.9167 | 5.8201 | 5.9743 | 6.1433 |
| (0.5, 0.333, 0.25) | 3.6355 | 3.6803 | 3.9167 | 5.9131 | 5.9384 | 6.1012 |
| (0.333, −0.333, −0.25) | 3.6197 | 3.6928 | 3.9166 | 5.8747 | 5.9020 | 6.1676 |
| (0.333, 0.333, 0.25) | 3.6069 | 3.7108 | 3.9164 | 5.8623 | 5.8921 | 6.1560 |
| (0.333, 0.333, 0) | 3.6039 | 3.7041 | 3.9162 | 5.8245 | 5.9154 | 6.1581 |
| (0, 0.167, 0) | 3.5984 | 3.7381 | 3.9024 | 5.7184 | 5.9335 | 6.1114 |
| (0.167, −0.333, 0.25) | 3.5986 | 3.7319 | 3.9158 | 5.7598 | 5.9428 | 6.2064 |
| (0.5, 0.333, 0) | 3.6354 | 3.6779 | 3.9146 | 5.8978 | 5.9115 | 6.1294 |
| (0.167, −0.333, 0) | 3.5984 | 3.7251 | 3.9140 | 5.7652 | 5.8991 | 6.1950 |
| (0.333, −0.333, 0) | 3.6202 | 3.6963 | 3.9127 | 5.8158 | 5.9250 | 6.1713 |
| (0.167, 0, 0) | 3.5925 | 3.7313 | 3.8915 | 5.7235 | 5.9644 | 6.0930 |
| (0, 0.167, 0.5) | 3.5947 | 3.7400 | 3.9063 | 5.7948 | 5.8874 | 6.1920 |
| (0, 0.167, 0.25) | 3.5917 | 3.7355 | 3.9051 | 5.7741 | 5.8846 | 6.1478 |
| (0.167, −0.167, 0.5) | 3.5933 | 3.7247 | 3.9042 | 5.8132 | 5.9046 | 6.2168 |
| (0.167, 0.167, 0.5) | 3.5963 | 3.7362 | 3.9039 | 5.8130 | 5.8921 | 6.1730 |
| (0, 0.167, −0.25) | 3.5993 | 3.7426 | 3.9036 | 5.7327 | 5.9445 | 6.1414 |
| (0.167, 0.167, 0.25) | 3.5889 | 3.7318 | 3.9033 | 5.7881 | 5.8926 | 6.1477 |
| (0.167, 0.167, −0.25) | 3.5969 | 3.7338 | 3.9030 | 5.7539 | 5.9614 | 6.1232 |
| (0.167, −0.167, 0) | 3.5952 | 3.7296 | 3.8973 | 5.7319 | 5.9492 | 6.1221 |
| (0.167, 0.167, 0) | 3.5908 | 3.7293 | 3.9023 | 5.7384 | 5.9482 | 6.1096 |
| (0.333, −0.167, 0.5) | 3.6204 | 3.6937 | 3.9018 | 5.8773 | 5.9470 | 6.1542 |
| (0.333, 0.167, 0.5) | 3.6107 | 3.7123 | 3.9014 | 5.8768 | 5.9276 | 6.1257 |
| (0.5, 0.167, 0.5) | 3.6403 | 3.6763 | 3.9013 | 5.9542 | 5.9777 | 6.0432 |
| (0.167, −0.167, 0.25) | 3.5916 | 3.7294 | 3.9010 | 5.7480 | 5.9569 | 6.1684 |
| (0.167, −0.167, −0.25) | 3.5974 | 3.7247 | 3.9006 | 5.7897 | 5.9057 | 6.1547 |
| (0.333, 0.167, −0.25) | 3.6077 | 3.7091 | 3.9006 | 5.8269 | 5.9923 | 6.0855 |
| (0.5, 0.167, −0.25) | 3.6384 | 3.6742 | 3.8998 | 5.9296 | 5.9640 | 6.0676 |
| (0.333, −0.167, 0.25) | 3.6172 | 3.6949 | 3.8995 | 5.8170 | 6.0061 | 6.1179 |
| (0.333, 0.167, 0.25) | 3.6071 | 3.7097 | 3.8994 | 5.8414 | 5.9357 | 6.1241 |
| (0, 0, 0.5) | 3.5880 | 3.7376 | 3.8993 | 5.8013 | 5.8718 | 6.1793 |
| (0.333, 0.167, 0) | 3.6041 | 3.7064 | 3.8986 | 5.8069 | 5.9758 | 6.0935 |
| (0.5, 0.167, 0.25) | 3.6421 | 3.6747 | 3.8978 | 5.9213 | 5.9494 | 6.0839 |
| (0.333, −0.167, −0.25) | 3.6240 | 3.6955 | 3.8973 | 5.8525 | 5.9411 | 6.1356 |
| (0, 0, 0.25) | 3.5917 | 3.7391 | 3.8968 | 5.7405 | 5.9214 | 6.1233 |
| (0.5, 0.167, 0) | 3.6404 | 3.6724 | 3.8962 | 5.9125 | 5.9278 | 6.1019 |
| (0.167, 0, 0.5) | 3.5966 | 3.7294 | 3.8961 | 5.8213 | 5.8841 | 6.1837 |
| (0.333, −0.167, 0) | 3.6209 | 3.6969 | 3.8949 | 5.8001 | 5.9842 | 6.1124 |
| (0.167, 0, 0.25) | 3.5890 | 3.7292 | 3.8947 | 5.7584 | 5.9319 | 6.1433 |
| (0.167, 0, −0.25) | 3.5991 | 3.7314 | 3.8929 | 5.7612 | 5.9441 | 6.1171 |
| (0.333, 0, 0.5) | 3.6182 | 3.7026 | 3.8924 | 5.8859 | 5.9263 | 6.1408 |
| (0.5, 0, 0.5) | 3.6493 | 3.6686 | 3.8917 | 5.9495 | 5.9797 | 6.0459 |
| (0.333, 0, 0.25) | 3.6134 | 3.7009 | 3.8910 | 5.8257 | 5.9811 | 6.1143 |
| (0.5, 0, 0.25) | 3.6485 | 3.6669 | 3.8894 | 5.9301 | 5.9631 | 6.0643 |
| (0.333, 0, −0.25) | 3.6181 | 3.7036 | 3.8893 | 5.8352 | 5.9797 | 6.0956 |
| (0.333, 0, 0) | 3.6134 | 3.7019 | 3.8879 | 5.7994 | 6.0194 | 6.0636 |
| (0.5, 0, 0) | 3.6476 | 3.6651 | 3.8870 | 5.9175 | 5.9419 | 6.0809 |

BoltzTraP2 returned 3.9307 eV for the valence band's top and 5.7037 eV for the conduction band's bottom. Their difference is a gap of 1.773 eV, against 1.784 eV in the run that relaxed the cell, which had rVV10 and other settings. A semilocal gap is too narrow, and a hybrid functional widens it by mixing in exact exchange. In separate runs in our DFT code, the dielectric-dependent hybrid of r²SCAN made this state's gap 2.111 eV wider than r²SCAN did, so for transport the two sides were moved that much further apart. That matters only for carriers that heat excites across it, and leaves the masses as they are.

A series can swing between its points, so 40 further k-points beside the edges were calculated and kept out of the fit:

| k | V1 calculated | V1 fitted | C1 calculated | C1 fitted |
| --- | --- | --- | --- | --- |
| (−0.005, 0.007, 0.018) | 3.8943 | 3.8943 | 5.7040 | 5.7040 |
| (0.026, −0.019, 0.013) | 3.8942 | 3.8943 | 5.7042 | 5.7043 |
| (0.016, 0.047, −0.048) | 3.8951 | 3.8951 | 5.7054 | 5.7050 |
| (0.068, −0.038, −0.088) | 3.8941 | 3.8941 | 5.7140 | 5.7144 |
| (−0.005, 0.174, 0.018) | 3.9031 | 3.9030 | 5.7214 | 5.7221 |
| (0.026, 0.148, 0.013) | 3.9013 | 3.9012 | 5.7173 | 5.7180 |
| (0.016, 0.214, −0.048) | 3.9071 | 3.9070 | 5.7244 | 5.7217 |
| (0.068, 0.129, −0.088) | 3.8998 | 3.8998 | 5.7156 | 5.7143 |
| (−0.005, 0.174, −0.232) | 3.9040 | 3.9039 | 5.7298 | 5.7289 |
| (0.026, 0.148, −0.237) | 3.9022 | 3.9021 | 5.7307 | 5.7305 |
| (0.016, 0.214, −0.298) | 3.9084 | 3.9084 | 5.7441 | 5.7457 |
| (0.068, 0.129, −0.338) | 3.9018 | 3.9017 | 5.7569 | 5.7630 |
| (−0.005, −0.493, −0.482) | 3.9274 | 3.9274 | 5.7815 | 5.7816 |
| (0.026, 0.481, −0.487) | 3.9273 | 3.9274 | 5.7814 | 5.7814 |
| (0.016, −0.453, 0.452) | 3.9266 | 3.9267 | 5.7792 | 5.7779 |
| (0.068, 0.462, 0.412) | 3.9266 | 3.9267 | 5.7873 | 5.7900 |
| (0.162, 0.007, 0.018) | 3.8919 | 3.8919 | 5.7226 | 5.7228 |
| (0.193, −0.019, 0.013) | 3.8906 | 3.8907 | 5.7307 | 5.7284 |
| (0.183, 0.047, −0.048) | 3.8925 | 3.8925 | 5.7308 | 5.7288 |
| (0.235, −0.038, −0.088) | 3.8893 | 3.8894 | 5.7534 | 5.7483 |
| (0.162, −0.493, −0.482) | 3.9283 | 3.9283 | 5.7948 | 5.7952 |
| (0.193, 0.481, −0.487) | 3.9284 | 3.9284 | 5.8006 | 5.7989 |
| (0.183, −0.453, 0.452) | 3.9270 | 3.9270 | 5.7952 | 5.7930 |
| (0.235, 0.462, 0.412) | 3.9268 | 3.9268 | 5.8126 | 5.8096 |
| (0.162, −0.493, −0.232) | 3.9281 | 3.9281 | 5.8064 | 5.8065 |
| (0.193, 0.481, −0.237) | 3.9283 | 3.9283 | 5.8051 | 5.8038 |
| (0.183, −0.453, −0.298) | 3.9277 | 3.9277 | 5.8159 | 5.8175 |
| (0.235, 0.462, −0.338) | 3.9289 | 3.9289 | 5.8108 | 5.8070 |
| (0.162, −0.159, 0.018) | 3.8969 | 3.8969 | 5.7287 | 5.7283 |
| (0.193, −0.185, 0.013) | 3.8982 | 3.8983 | 5.7394 | 5.7370 |
| (0.183, −0.119, −0.048) | 3.8934 | 3.8935 | 5.7358 | 5.7356 |
| (0.235, −0.205, −0.088) | 3.8995 | 3.8996 | 5.7699 | 5.7710 |
| (0.329, −0.493, −0.482) | 3.9298 | 3.9298 | 5.8527 | 5.8522 |
| (0.359, 0.481, −0.487) | 3.9299 | 3.9299 | 5.8696 | 5.8744 |
| (0.349, −0.453, 0.452) | 3.9287 | 3.9287 | 5.8609 | 5.8637 |
| (0.401, 0.462, 0.412) | 3.9287 | 3.9286 | 5.8939 | 5.9031 |
| (0.495, −0.493, −0.482) | 3.9307 | 3.9307 | 5.9547 | 5.9548 |
| (−0.474, 0.481, −0.487) | 3.9305 | 3.9305 | 5.9458 | 5.9511 |
| (−0.484, −0.453, 0.452) | 3.9298 | 3.9298 | 5.9509 | 5.9524 |
| (−0.432, 0.462, 0.412) | 3.9296 | 3.9296 | 5.9180 | 5.9289 |

Over all the bands, weighted by how near each level is to its edge, the root mean square miss is 1.4 meV. The series doesn't overshoot the calculated edges.

### Valleys and band edges

A valley is a minimum of a band's distance from the gap. Minima with a barrier of under 15 meV between them count as one valley, which is placed at a point of symmetry if it holds one, and its depth is that of its lowest point. These lie within 0.3 eV of their edge. Copies are those that symmetry makes, less any that are joined in that way, and more copies or bands hold more carriers at the same energy.

| Carriers | k | Depth (eV) | Copies | Bands |
| --- | --- | --- | --- | --- |
| holes | (0.5, 0.5, 0.5) | 0.000 | 1 | 1 |
| holes | (0, 0.5, 0.5) | 0.183 | 1 | 1 |
| holes | (0.5, 0, 0.5) | 0.281 | 1 | 1 |
| electrons | (0, 0, 0) | 0.000 | 1 | 1 |
| electrons | (0, 0.5, 0) | 0.132 | 1 | 1 |

The highest valence band is 0.04 eV wide among the calculated points, and the lowest conduction band 0.25 eV.

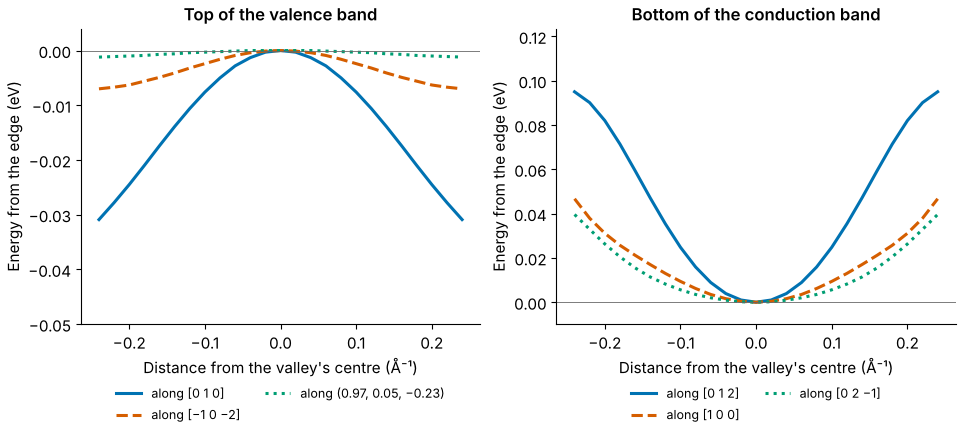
The interpolated bands of MgCu2Se3O8 (S4) near each edge, in r²SCAN, along the three principal axes of that side's conductivity. Thick lines are the band at the edge, and thin ones any of the next three that come into view. The two panels have their own scales.

The band at the holes' edge, in eV from that edge, through k = (0.5, 0.5, 0.5):

| Distance (Å⁻¹) | Along [0 1 0] | Along [−1 0 −2] | Along (0.97, 0.05, −0.23) |
| --- | --- | --- | --- |
| −0.24 | −0.0309 | −0.0070 | −0.0012 |
| −0.22 | −0.0278 | −0.0067 | −0.0011 |
| −0.20 | −0.0245 | −0.0063 | −0.0010 |
| −0.18 | −0.0210 | −0.0056 | −0.0009 |
| −0.16 | −0.0174 | −0.0049 | −0.0007 |
| −0.14 | −0.0139 | −0.0041 | −0.0006 |
| −0.12 | −0.0106 | −0.0032 | −0.0004 |
| −0.10 | −0.0076 | −0.0024 | −0.0003 |
| −0.08 | −0.0050 | −0.0016 | −0.0002 |
| −0.06 | −0.0028 | −0.0009 | −0.0001 |
| −0.04 | −0.0013 | −0.0004 | 0.0000 |
| −0.02 | −0.0003 | −0.0001 | 0.0000 |
| 0.00 | 0.0000 | 0.0000 | 0.0000 |
| 0.02 | −0.0003 | −0.0001 | 0.0000 |
| 0.04 | −0.0013 | −0.0004 | 0.0000 |
| 0.06 | −0.0028 | −0.0009 | −0.0001 |
| 0.08 | −0.0050 | −0.0016 | −0.0002 |
| 0.10 | −0.0076 | −0.0024 | −0.0003 |
| 0.12 | −0.0106 | −0.0032 | −0.0004 |
| 0.14 | −0.0139 | −0.0041 | −0.0006 |
| 0.16 | −0.0174 | −0.0049 | −0.0007 |
| 0.18 | −0.0210 | −0.0056 | −0.0009 |
| 0.20 | −0.0245 | −0.0063 | −0.0010 |
| 0.22 | −0.0278 | −0.0067 | −0.0011 |
| 0.24 | −0.0309 | −0.0070 | −0.0012 |

Its rise is its mean move away from the gap at ±0.04 Å⁻¹, and a parabola has m/mₑ = 3.81 eV Å² × k² over that rise. These masses are the fitted series' at this one point, and the next section's average over all the warm carriers. A rise that is smaller than the fit's miss of 1.4 meV gives only a rough one.

| Along | Rise (meV) | Mass (mₑ) |
| --- | --- | --- |
| [0 1 0] | 1.30 | 4.7 |
| [−1 0 −2] | 0.40 | 15 |
| (0.97, 0.05, −0.23) | 0.00 | flat |

The band at the electrons' edge, in eV from that edge, through k = (0, 0, 0):

| Distance (Å⁻¹) | Along [0 1 2] | Along [1 0 0] | Along [0 2 −1] |
| --- | --- | --- | --- |
| −0.24 | 0.0950 | 0.0467 | 0.0396 |
| −0.22 | 0.0901 | 0.0379 | 0.0329 |
| −0.20 | 0.0820 | 0.0311 | 0.0263 |
| −0.18 | 0.0714 | 0.0257 | 0.0205 |
| −0.16 | 0.0594 | 0.0212 | 0.0155 |
| −0.14 | 0.0471 | 0.0170 | 0.0114 |
| −0.12 | 0.0354 | 0.0130 | 0.0082 |
| −0.10 | 0.0248 | 0.0094 | 0.0056 |
| −0.08 | 0.0159 | 0.0062 | 0.0035 |
| −0.06 | 0.0089 | 0.0035 | 0.0020 |
| −0.04 | 0.0039 | 0.0016 | 0.0009 |
| −0.02 | 0.0010 | 0.0004 | 0.0002 |
| 0.00 | 0.0000 | 0.0000 | 0.0000 |
| 0.02 | 0.0010 | 0.0004 | 0.0002 |
| 0.04 | 0.0039 | 0.0016 | 0.0009 |
| 0.06 | 0.0089 | 0.0035 | 0.0020 |
| 0.08 | 0.0159 | 0.0062 | 0.0035 |
| 0.10 | 0.0248 | 0.0094 | 0.0056 |
| 0.12 | 0.0354 | 0.0130 | 0.0082 |
| 0.14 | 0.0471 | 0.0170 | 0.0114 |
| 0.16 | 0.0594 | 0.0212 | 0.0155 |
| 0.18 | 0.0714 | 0.0257 | 0.0205 |
| 0.20 | 0.0820 | 0.0311 | 0.0263 |
| 0.22 | 0.0901 | 0.0379 | 0.0329 |
| 0.24 | 0.0950 | 0.0467 | 0.0396 |

Its rises and masses are found in the same way. A rise that is smaller than the fit's miss gives only a rough mass.

| Along | Rise (meV) | Mass (mₑ) |
| --- | --- | --- |
| [0 1 2] | 3.90 | 1.6 |
| [1 0 0] | 1.60 | 3.8 |
| [0 2 −1] | 0.90 | 6.8 |

### Effective masses

The mass that counts for conduction averages over every valley and band that the carriers occupy. With one time τ between collisions, σ = ne²τ/m, so the calculated σ/τ and n give the tensor 1/m without any knowledge of τ.

For holes at 300 K, BoltzTraP2 returned these densities and conductivities, with σ/τ in 10¹⁶ S/(m s):

| Fermi level into the band (eV) | Holes per cm³ | xx | xy | xz | yy | yz | zz |
| --- | --- | --- | --- | --- | --- | --- | --- |
| −0.300 | 1.20×10¹⁶ | 0.0000 | −0.0001 | 0.0000 | 0.0020 | 0.0000 | 0.0001 |
| −0.280 | 2.60×10¹⁶ | 0.0001 | −0.0002 | 0.0000 | 0.0044 | 0.0000 | 0.0002 |
| −0.260 | 5.64×10¹⁶ | 0.0002 | −0.0005 | 0.0001 | 0.0095 | 0.0001 | 0.0004 |
| −0.240 | 1.22×10¹⁷ | 0.0004 | −0.0010 | 0.0001 | 0.0206 | 0.0001 | 0.0009 |
| −0.220 | 2.65×10¹⁷ | 0.0008 | −0.0022 | 0.0003 | 0.0446 | 0.0003 | 0.0020 |
| −0.200 | 5.75×10¹⁷ | 0.0018 | −0.0048 | 0.0007 | 0.0967 | 0.0007 | 0.0044 |
| −0.180 | 1.25×10¹⁸ | 0.0039 | −0.0105 | 0.0015 | 0.2094 | 0.0014 | 0.0095 |
| −0.160 | 2.70×10¹⁸ | 0.0083 | −0.0227 | 0.0033 | 0.4534 | 0.0031 | 0.0207 |
| −0.140 | 5.84×10¹⁸ | 0.0180 | −0.0492 | 0.0071 | 0.9804 | 0.0067 | 0.0447 |
| −0.120 | 1.26×10¹⁹ | 0.0389 | −0.1061 | 0.0153 | 2.1138 | 0.0145 | 0.0962 |
| −0.100 | 2.72×10¹⁹ | 0.0835 | −0.2274 | 0.0327 | 4.5289 | 0.0310 | 0.2057 |
| −0.080 | 5.81×10¹⁹ | 0.1771 | −0.4813 | 0.0686 | 9.5754 | 0.0648 | 0.4333 |

Between those rows, the 1.0×10¹⁷ holes per cm³ of a net doping of 10¹⁷ have this σ/τ, in the same unit:

```
    0.000309    -0.000844     0.000122
   -0.000844     0.016825     0.000116
    0.000122     0.000116     0.000767
```

Dividing by ne²/mₑ = 0.2818, also in that unit, gives 1/m in 1/mₑ:

```
    0.00110    -0.00299     0.00043
   -0.00299     0.05971     0.00041
    0.00043     0.00041     0.00272
```

Its principal masses are 17 along [0 1 0], over 30 along [1 0 2] and over 30 along (0.97, 0.05, −0.23). The conductivity mass of grains side by side is their harmonic mean, 47.2 mₑ, which says only that the band is flat and its carriers are localised. The Fermi level lies 0.245 eV from the edge, inside the gap, where one parabolic band of free electrons would hold 1.91×10¹⁵ per cm³. The density-of-states mass is therefore (1.00×10¹⁷/1.91×10¹⁵)^(2/3) = 14.0 mₑ.

With four different tenths of the k-points left out of the fit, though never the two at the edges, the conductivity mass is 47.18, 47.28, 47.38 and 47.36. Its largest change, 0.15 mₑ, is taken as the error from the sampling.

For electrons at 300 K, BoltzTraP2 returned these densities and conductivities, with σ/τ in 10¹⁶ S/(m s):

| Fermi level into the band (eV) | Electrons per cm³ | xx | xy | xz | yy | yz | zz |
| --- | --- | --- | --- | --- | --- | --- | --- |
| −0.250 | 1.09×10¹⁶ | 0.0069 | 0.0001 | −0.0004 | 0.0066 | 0.0052 | 0.0143 |
| −0.230 | 2.35×10¹⁶ | 0.0151 | 0.0002 | −0.0009 | 0.0142 | 0.0112 | 0.0311 |
| −0.210 | 5.10×10¹⁶ | 0.0326 | 0.0004 | −0.0020 | 0.0308 | 0.0243 | 0.0674 |
| −0.190 | 1.11×10¹⁷ | 0.0708 | 0.0009 | −0.0043 | 0.0668 | 0.0526 | 0.1460 |
| −0.170 | 2.39×10¹⁷ | 0.1533 | 0.0019 | −0.0094 | 0.1448 | 0.1139 | 0.3164 |
| −0.150 | 5.19×10¹⁷ | 0.3322 | 0.0041 | −0.0204 | 0.3136 | 0.2468 | 0.6853 |
| −0.130 | 1.12×10¹⁸ | 0.7193 | 0.0088 | −0.0441 | 0.6789 | 0.5342 | 1.4832 |
| −0.110 | 2.43×10¹⁸ | 1.5557 | 0.0189 | −0.0953 | 1.4670 | 1.1545 | 3.2046 |
| −0.090 | 5.24×10¹⁸ | 3.3555 | 0.0402 | −0.2052 | 3.1588 | 2.4863 | 6.8980 |
| −0.070 | 1.12×10¹⁹ | 7.1973 | 0.0838 | −0.4385 | 6.7507 | 5.3156 | 14.7310 |
| −0.050 | 2.37×10¹⁹ | 15.2633 | 0.1672 | −0.9223 | 14.2059 | 11.1946 | 30.9512 |
| −0.030 | 4.90×10¹⁹ | 31.6683 | 0.3043 | −1.8813 | 29.0078 | 22.8976 | 62.9989 |
| −0.010 | 9.70×10¹⁹ | 63.2630 | 0.4593 | −3.6302 | 56.1566 | 44.4835 | 121.1970 |

Between those rows, the 1.0×10¹⁷ electrons per cm³ of a net doping of 10¹⁷ have this σ/τ, in the same unit:

```
    0.064023     0.000786    -0.003928
    0.000786     0.060457     0.047573
   -0.003928     0.047573     0.132106
```

Dividing by ne²/mₑ = 0.2818, also in that unit, gives 1/m in 1/mₑ:

```
    0.22720     0.00279    -0.01394
    0.00279     0.21454     0.16882
   -0.01394     0.16882     0.46880
```

Its principal masses are 1.8 along [0 1 2], 4.4 along [1 0 0] and 7.7 along [0 2 −1]. The conductivity mass of grains side by side is their harmonic mean, 3.29 mₑ. The Fermi level lies 0.193 eV from the edge, inside the gap, where one parabolic band of free electrons would hold 1.46×10¹⁶ per cm³. The density-of-states mass is therefore (1.00×10¹⁷/1.46×10¹⁶)^(2/3) = 3.61 mₑ.

With four different tenths of the k-points left out of the fit, though never the two at the edges, the conductivity mass is 3.284, 3.281, 3.284 and 3.271. Its largest change, 0.024 mₑ, is taken as the error from the sampling. BoltzTraP2's four fits and sums, for both carriers, took 19 s on 4 CPUs (AMD EPYC).

Hotter carriers reach further from the edge, where a band is no longer a parabola and other valleys begin:

| Carriers | T (K) | Lightest | Middle | Heaviest | Conductivity mass | Density-of-states mass |
| --- | --- | --- | --- | --- | --- | --- |
| holes | 300 | 16.7 | over 30 | over 30 | over 30 | 14.0 |
| holes | 600 | over 30 | over 30 | over 30 | over 30 | 8.86 |
| holes | 900 | over 30 | over 30 | over 30 | over 30 | 6.75 |
| electrons | 300 | 1.81 | 4.39 | 7.72 | 3.29 | 3.61 |
| electrons | 600 | 3.00 | 4.66 | 13.8 | 4.84 | 3.73 |
| electrons | 900 | 4.34 | 5.78 | 20.7 | 6.64 | 3.69 |

### The undoped crystal

A band holds carriers as N = 2(m kT/2πħ²)^(3/2) levels at its edge would, with m the density-of-states mass above. Heat then excites nᵢ = √(N_c N_v) exp(−E_g/2kT) of each kind. The gap is 1.773 + 2.111 = 3.884 eV, with the correction from the dielectric-dependent hybrid of r²SCAN, and is kept at its value for atoms at rest. Hybrids differ in how much exact exchange they mix in, and so in the gap. In the calculation of this polymorph's optics, HSE06 widens it by 3.000 − 1.784 = 1.216 eV. That would multiply nᵢ at 300 K by exp((2.111 − 1.216) eV/2kT), which is about 3.3×10⁷, and shows how uncertain nᵢ is.

| T (K) | N_c (per cm³) | N_v (per cm³) | E_g/2kT | nᵢ (per cm³) | Fermi level above the valence top (eV) |
| --- | --- | --- | --- | --- | --- |
| 300 | 1.72×10²⁰ | 1.32×10²¹ | 75.12 | 1.13×10⁻¹² | 1.968 |
| 600 | 5.11×10²⁰ | 1.87×10²¹ | 37.56 | 47600 | 1.976 |
| 900 | 9.23×10²⁰ | 2.29×10²¹ | 25.04 | 1.94×10¹⁰ | 1.977 |

### Limits

A mass's error bar is its largest change when a tenth of the k-points is left out of the fit. That covers the sampling alone, and not the functional or the model. Spin–orbit coupling is left out of S4, though heavy elements make up much of a band edge in the run that relaxed the cell, so that side's mass is uncertain. No Boltzmann mobility is given for holes. The holes' conductivity mass is over 3 electron masses, so they would go only about an atomic spacing between collisions, and band transport doesn't describe them. No Boltzmann mobility is given for electrons. The electrons' conductivity mass is over 3 electron masses, so they would go only about an atomic spacing between collisions, and band transport doesn't describe them. Whether the crystal can be doped is a question for its defects.

## Thermoelectric transport in MgCu2Se3O8 (S4)

The bands are VASP's, in r²SCAN, with a Hubbard U where the polymorph has one.

The values are those of state S4, which stands for the polymorph. The bands, and any rates of scattering, are those of the calculation of the carriers.

### From the bands alone

The Seebeck coefficient S is the mean entropy that a carrier takes with it, over its charge. It depends on how the time between collisions changes with energy, and not on its size, so with few carriers, all of one kind, the bands nearly settle it. Rigid bands are filled to each doping. Two simple models show how much it hangs on the scattering: one time for all carriers, and a rate in proportion to the density of states, as sound waves give. σ/τ is the conductivity for each second of that one time. A mean S is tr(σS)/tr σ, in which each direction counts by its conductivity, so off-diagonal terms can put it outside the three entries shown. The second model's rate can turn the sign of S, which is that model's doing and no prediction. Where heat excites about as many carriers as the doping gives, electrons and holes cancel in S, which then hangs on the gap and on the ratio of their times.

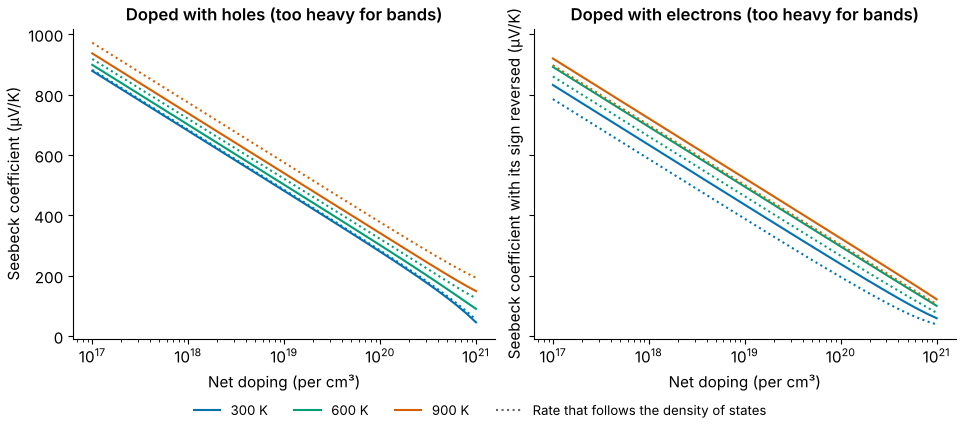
The Seebeck coefficient of MgCu2Se3O8 (S4) from its bands alone, for grains side by side. Solid lines give every carrier the same time between collisions, and dotted ones a rate of scattering in proportion to the density of states. Where the carriers are too heavy for bands, the values are only formal.

With holes, which are too heavy for band transport, so that these are formal values, BoltzTraP2's sums give the following, with S in μV/K:

| T (K) | Net doping per cm³ | Fermi level into the band (eV) | S xx | S yy | S zz | Mean S | Mean S in the second model | σ/τ (S/(m s)) |
| --- | --- | --- | --- | --- | --- | --- | --- | --- |
| 300 | 10¹⁷ | −0.245 | +931 | +878 | +869 | +878 | +882 | 5.97×10¹³ |
| 300 | 3×10¹⁷ | −0.217 | +836 | +783 | +775 | +784 | +787 | 1.79×10¹⁴ |
| 300 | 10¹⁸ | −0.186 | +732 | +679 | +671 | +680 | +684 | 5.97×10¹⁴ |
| 300 | 3×10¹⁸ | −0.157 | +637 | +584 | +576 | +585 | +589 | 1.79×10¹⁵ |
| 300 | 10¹⁹ | −0.126 | +534 | +480 | +472 | +481 | +485 | 5.95×10¹⁵ |
| 300 | 3×10¹⁹ | −0.097 | +439 | +385 | +377 | +386 | +390 | 1.77×10¹⁶ |
| 300 | 10²⁰ | −0.065 | +335 | +279 | +271 | +280 | +284 | 5.76×10¹⁶ |
| 300 | 3×10²⁰ | −0.034 | +240 | +177 | +171 | +178 | +183 | 1.60×10¹⁷ |
| 300 | 10²¹ | +0.007 | +145 | +44 | +43 | +46 | +55 | 3.80×10¹⁷ |
| 600 | 10¹⁷ | −0.509 | +1161 | +882 | +903 | +899 | +918 | 3.18×10¹³ |
| 600 | 3×10¹⁷ | −0.452 | +1066 | +787 | +809 | +804 | +823 | 9.53×10¹³ |
| 600 | 10¹⁸ | −0.390 | +963 | +683 | +705 | +700 | +720 | 3.18×10¹⁴ |
| 600 | 3×10¹⁸ | −0.333 | +868 | +588 | +610 | +605 | +625 | 9.52×10¹⁴ |
| 600 | 10¹⁹ | −0.270 | +764 | +485 | +506 | +502 | +521 | 3.17×10¹⁵ |
| 600 | 3×10¹⁹ | −0.213 | +670 | +389 | +412 | +407 | +426 | 9.44×10¹⁵ |
| 600 | 10²⁰ | −0.150 | +567 | +283 | +307 | +302 | +322 | 3.07×10¹⁶ |
| 600 | 3×10²⁰ | −0.089 | +474 | +182 | +211 | +203 | +226 | 8.59×10¹⁶ |
| 600 | 10²¹ | −0.009 | +372 | +53 | +106 | +91 | +125 | 2.16×10¹⁷ |
| 900 | 10¹⁷ | −0.778 | +1137 | +892 | +945 | +936 | +972 | 2.30×10¹³ |
| 900 | 3×10¹⁷ | −0.693 | +1042 | +797 | +850 | +842 | +877 | 6.89×10¹³ |
| 900 | 10¹⁸ | −0.600 | +938 | +694 | +746 | +738 | +773 | 2.30×10¹⁴ |
| 900 | 3×10¹⁸ | −0.515 | +844 | +599 | +652 | +643 | +679 | 6.89×10¹⁴ |
| 900 | 10¹⁹ | −0.421 | +740 | +495 | +548 | +540 | +575 | 2.29×10¹⁵ |
| 900 | 3×10¹⁹ | −0.335 | +645 | +400 | +453 | +445 | +481 | 6.84×10¹⁵ |
| 900 | 10²⁰ | −0.240 | +540 | +294 | +350 | +341 | +378 | 2.24×10¹⁶ |
| 900 | 3×10²⁰ | −0.150 | +442 | +195 | +256 | +247 | +285 | 6.40×10¹⁶ |
| 900 | 10²¹ | −0.037 | +323 | +74 | +160 | +149 | +193 | 1.79×10¹⁷ |

With four different tenths of the k-points left out of the fit, the mean S at 300 K and 10¹⁹ holes per cm³ is +481.2, +481.3, +481.3 and +481.3.

With electrons, which are too heavy for band transport, so that these are formal values, BoltzTraP2's sums give the following, with S in μV/K:

| T (K) | Net doping per cm³ | Fermi level into the band (eV) | S xx | S yy | S zz | Mean S | Mean S in the second model | σ/τ (S/(m s)) |
| --- | --- | --- | --- | --- | --- | --- | --- | --- |
| 300 | 10¹⁷ | −0.193 | −878 | −820 | −810 | −832 | −785 | 8.55×10¹⁴ |
| 300 | 3×10¹⁷ | −0.164 | −783 | −726 | −715 | −737 | −690 | 2.57×10¹⁵ |
| 300 | 10¹⁸ | −0.133 | −679 | −622 | −611 | −633 | −587 | 8.55×10¹⁵ |
| 300 | 3×10¹⁸ | −0.105 | −585 | −527 | −516 | −539 | −492 | 2.56×10¹⁶ |
| 300 | 10¹⁹ | −0.073 | −481 | −423 | −413 | −435 | −389 | 8.52×10¹⁶ |
| 300 | 3×10¹⁹ | −0.044 | −387 | −329 | −318 | −341 | −296 | 2.54×10¹⁷ |
| 300 | 10²⁰ | −0.009 | −286 | −225 | −214 | −239 | −196 | 8.26×10¹⁷ |
| 300 | 3×10²⁰ | +0.029 | −197 | −131 | −119 | −148 | −111 | 2.29×10¹⁸ |
| 300 | 10²¹ | +0.089 | −97 | −34 | −20 | −60 | −39 | 5.53×10¹⁸ |
| 600 | 10¹⁷ | −0.441 | −922 | −879 | −866 | −892 | −860 | 5.83×10¹⁴ |
| 600 | 3×10¹⁷ | −0.385 | −827 | −784 | −771 | −797 | −765 | 1.75×10¹⁵ |
| 600 | 10¹⁸ | −0.322 | −723 | −681 | −667 | −693 | −662 | 5.83×10¹⁵ |
| 600 | 3×10¹⁸ | −0.266 | −629 | −586 | −573 | −599 | −567 | 1.75×10¹⁶ |
| 600 | 10¹⁹ | −0.203 | −525 | −482 | −469 | −495 | −463 | 5.81×10¹⁶ |
| 600 | 3×10¹⁹ | −0.146 | −430 | −388 | −374 | −400 | −369 | 1.73×10¹⁷ |
| 600 | 10²⁰ | −0.081 | −325 | −284 | −271 | −297 | −266 | 5.65×10¹⁷ |
| 600 | 3×10²⁰ | −0.017 | −228 | −190 | −176 | −203 | −174 | 1.59×10¹⁸ |
| 600 | 10²¹ | +0.068 | −115 | −93 | −77 | −101 | −78 | 4.28×10¹⁸ |
| 900 | 10¹⁷ | −0.708 | −934 | −918 | −901 | −920 | −898 | 4.24×10¹⁴ |
| 900 | 3×10¹⁷ | −0.623 | −840 | −823 | −806 | −825 | −803 | 1.27×10¹⁵ |
| 900 | 10¹⁸ | −0.529 | −736 | −720 | −703 | −721 | −699 | 4.24×10¹⁵ |
| 900 | 3×10¹⁸ | −0.444 | −641 | −625 | −608 | −626 | −605 | 1.27×10¹⁶ |
| 900 | 10¹⁹ | −0.351 | −537 | −521 | −504 | −523 | −501 | 4.23×10¹⁶ |
| 900 | 3×10¹⁹ | −0.265 | −443 | −427 | −409 | −428 | −406 | 1.26×10¹⁷ |
| 900 | 10²⁰ | −0.169 | −338 | −323 | −306 | −324 | −303 | 4.14×10¹⁷ |
| 900 | 3×10²⁰ | −0.078 | −241 | −230 | −211 | −229 | −208 | 1.18×10¹⁸ |
| 900 | 10²¹ | +0.036 | −128 | −131 | −109 | −122 | −106 | 3.29×10¹⁸ |

With four different tenths of the k-points left out of the fit, the mean S at 300 K and 10¹⁹ electrons per cm³ is −434.4, −431.4, −432.8 and −433.9.

### Limits

The error bar on a Seebeck coefficient from the bands alone is its largest change when a tenth of the k-points is left out of the fit. That covers the sampling alone, and not the functional or the model. Spin–orbit coupling is left out of S4, though heavy elements make up much of a band edge in the run that relaxed the cell, so that side's mass is uncertain. No power factor is given for holes. The holes' conductivity mass is over 3 electron masses, so they would go only about an atomic spacing between collisions, and band transport doesn't describe them. No power factor is given for electrons. The electrons' conductivity mass is over 3 electron masses, so they would go only about an atomic spacing between collisions, and band transport doesn't describe them. The holes are so heavy that they may hop, and the Seebeck coefficient of a band then doesn't apply. The electrons are so heavy that they may hop, and the Seebeck coefficient of a band then doesn't apply. The bands are taken as rigid, and as they are at 0 K. Whether the crystal can be doped so far, or survives these temperatures, isn't decided here.
